# Simulated properties of Hg2Ge3Ru3Pb4F44, polymorph S97

The nominal charges in Hg2Ge3Ru3Pb4F44 are Hg +2, Ge +4, Ru +4, Pb +4 and F -1. A structure search gave the polymorphs and their orderings their names. “The learned potential” is the interatomic potential of that search. Our DFT code, like VASP, is a plane-wave DFT code. r²SCAN+EpsX is a hybrid whose share of exact exchange is set by the crystal's calculated ε∞. These logs supplement a report on the compound, whose other calculations supply the inputs that aren't derived here.

S97, an ordered state, as relaxed in r²SCAN+rVV10 with no U, in fractional coordinates:
P1; a 7.553, b 8.429, c 12.914, α 88.4, β 80.0, γ 77.7
Hg 0.534 0.156 0.052
Hg 0.776 0.249 0.484
Ge 0.419 0.396 0.267
Ge 0.788 0.800 0.403
Ge 0.295 0.313 0.814
Ru 0.310 0.790 0.977
Ru 0.737 0.540 0.059
Ru 0.904 0.963 0.737
Pb 0.016 0.045 0.194
Pb 0.272 0.811 0.446
Pb 0.590 0.650 0.684
Pb 0.243 0.318 0.522
F 0.494 0.598 0.017
F 0.852 0.872 0.266
F 0.020 0.859 0.609
F 0.511 0.183 0.236
F 0.252 0.554 0.534
F 0.195 0.975 0.298
F 0.194 0.817 0.124
F 0.711 0.634 0.364
F 0.212 0.153 0.107
F 0.960 0.468 0.098
F 0.357 0.606 0.293
F 0.563 0.925 0.412
F 0.690 0.732 0.132
F 0.742 0.339 0.996
F 0.214 0.351 0.350
F 0.826 0.063 0.096
F 0.332 0.413 0.149
F 0.020 0.694 0.396
F 0.514 0.364 0.388
F 0.645 0.432 0.193
F 0.878 0.227 0.302
F 0.865 0.977 0.445
F 0.960 0.402 0.534
F 0.387 0.483 0.769
F 0.168 0.646 0.962
F 0.018 0.785 0.804
F 0.824 0.633 0.939
F 0.775 0.512 0.755
F 0.593 0.467 0.576
F 0.485 0.917 0.994
F 0.746 0.743 0.543
F 0.487 0.181 0.552
F 0.776 0.059 0.864
F 0.082 0.339 0.889
F 0.185 0.342 0.695
F 0.167 0.103 0.501
F 0.700 0.858 0.733
F 0.384 0.795 0.627
F 0.789 0.140 0.661
F 0.408 0.310 0.926
F 0.143 0.971 0.946
F 0.095 0.063 0.738
F 0.419 0.767 0.830
F 0.420 0.126 0.772
Hg has 7 F at 2.27–2.58 Å; Ge has 5 or 6 F at 1.70–1.88 Å; Ru has 6 F at 1.81–2.01 Å; Pb has 6 or 8 F at 1.96–2.61 Å (uncounted ones from 2.40).
By those neighbours, no two Hg share an anion; no two Ge share an anion; the Ru polyhedra share corners with one another and form isolated groups; the Pb polyhedra share corners with one another and form chains. All the bonds between cations and anions together form a three-dimensional network.

A calculation below may use another cell or other axes, or relax the structure again.

## Magnetism of Hg2Ge3Ru3Pb4F44, polymorph S97

These runs look for the magnetic ground state. They fix a Hubbard U, try several fillings of the open shells, and go on to compare spin orders where there are any to compare.

Starting structure, polymorph S97, as r²SCAN+rVV10 relaxed it
atoms  volume (Å³ an atom)
56     14.121

Our DFT code, linear response in r²SCAN+U, polymorph S97, in a first state, with U in = Ru 4.0 eV, cell repeated 1×1×1
Crystal: 56 atoms, lattice volume = 790.799 Å³
Ru (atom 47 and its equivalents): n₀ = 5.5687, χ₀ = -0.4552 eV⁻¹, χ = -0.1511 eV⁻¹, U = 4.040 eV
Ru (atom 48 and its equivalents): n₀ = 5.5262, χ₀ = -0.8127 eV⁻¹, χ = -0.1813 eV⁻¹, U = 4.074 eV
Ru (atom 49 and its equivalents): n₀ = 5.4839, χ₀ = -0.3449 eV⁻¹, χ = -0.1588 eV⁻¹, U = 3.399 eV

Our DFT code, linear response in r²SCAN+U, polymorph S97, in the lowest state of the search below, with U in = Ru 3.84 eV, cell repeated 1×1×1
Crystal: 56 atoms, lattice volume = 790.799 Å³
Ru (atom 47 and its equivalents): n₀ = 5.7708, χ₀ = -0.2759 eV⁻¹, χ = -0.1408 eV⁻¹, U = 3.474 eV
Ru (atom 48 and its equivalents): n₀ = 5.5260, χ₀ = -0.3728 eV⁻¹, χ = -0.1624 eV⁻¹, U = 3.475 eV
Ru (atom 49 and its equivalents): n₀ = 5.4886, χ₀ = -0.3463 eV⁻¹, χ = -0.1591 eV⁻¹, U = 3.398 eV

U by element, polymorph S97. The U used comes from the state before the last search, as the mean over that element's sites, and the last column is how far it moves when recalculated in that search's lowest state
element  U used (eV)  from             change (eV)
Ru       3.84         linear response  -0.39

Occupation-matrix control in r²SCAN+U, polymorph S97, Ru with 4 electrons on one of the cell's three Ru ions, over which the whole cell's energy is shared, while the others start as they last ended: 9 of 9 starts converged (the shell has 5 high-spin fillings), and the lowest 9 are listed
start                     above lowest (eV an ion)  gap (eV)  moments (μB)
↑ xz yz x2-y2 xy, ↓ none  0.0000                    1.31      F |m| 0.00 to 0.16 Ru |m| 1.13 to 1.63
↑ z2 yz x2-y2 xy, ↓ none  0.0000                    1.31      F |m| 0.00 to 0.16 Ru |m| 1.13 to 1.63
↑ z2 xz yz x2-y2, ↓ none  0.0000                    1.31      F |m| 0.00 to 0.16 Ru |m| 1.13 to 1.63
↑ z2 xz x2-y2 xy, ↓ none  0.0000                    1.31      F |m| 0.00 to 0.16 Ru |m| 1.13 to 1.63
↑ xz yz xy, ↓ xy          0.0001                    1.31      F |m| 0.00 to 0.16 Ru |m| 1.13 to 1.63
↑ z2 xz yz xy, ↓ none     0.0004                    1.31      F |m| 0.00 to 0.16 Ru |m| 1.13 to 1.63
↑ xz yz xy, ↓ yz          0.3724                    0.71      F |m| 0.00 to 0.16 Ru |m| 1.12 to 1.63
↑ yz xy, ↓ yz xy          1.2307                    1.12      F |m| 0.00 to 0.16 Ru |m| 0.01 to 1.63
↑ xz yz, ↓ xz yz          2.4960                    0.13      F |m| 0.00 to 0.16 Ru |m| 0.02 to 1.63

Occupation-matrix control in r²SCAN+U, polymorph S97, Ru with 3 electrons on two of the cell's three Ru ions, over which the whole cell's energy is shared, while the others start as they last ended: 12 of 12 starts converged, and the lowest 12 end within 1 meV an ion of each other
above lowest (eV an ion)  gap (eV)  moments (μB)
0.0000                    1.31      F |m| 0.00 to 0.16 Ru |m| 1.13 to 1.63

Our DFT code, U-ramping in r²SCAN+U, polymorph S97 (some columns)
ramp step   1: up U = 0.0000 eV  F+E_penalty+E_count = -141541.19215527 eV  (n_scf = 24, accepted)
ramp step   2: up U = 0.2500 eV  F+E_penalty+E_count = -141540.57465476 eV  (n_scf = 13, accepted)
ramp step   3: up U = 0.5000 eV  F+E_penalty+E_count = -141539.95956153 eV  (n_scf = 13, accepted)
ramp step   4: up U = 1.0000 eV  F+E_penalty+E_count = -141538.73705125 eV  (n_scf = 16, accepted)
ramp step   5: up U = 1.5000 eV  F+E_penalty+E_count = -141537.52544800 eV  (n_scf = 16, accepted)
ramp step   6: up U = 2.2500 eV  F+E_penalty+E_count = -141535.72917318 eV  (n_scf = 20, accepted)
ramp step   7: up U = 3.0000 eV  F+E_penalty+E_count = -141533.95658009 eV  (n_scf = 21, accepted)
ramp step   8: up U = 3.7500 eV  F+E_penalty+E_count = -141532.20450627 eV  (n_scf = 22, accepted)
ramp step   9: up U = 3.8400 eV  F+E_penalty+E_count = -141531.99552046 eV  (n_scf = 15, accepted)

The routes to the ground state at that U, polymorph S97. Each is named for its start, which the run is free to leave. The fillings tried have the nominal charge's count of electrons, or one within an electron of it. Where none of them beat the state that the search began with, an element's lowest filling is that state's
route                          E (eV)         gap (eV)  moments (μB)
lowest of all                  -141531.99552  1.308     F |m| 0.00 to 0.16 Ru +1.13,+1.57,+1.63
each element's lowest filling  -141531.99552  1.308     F |m| 0.00 to 0.16 Ru +1.13,+1.57,+1.63
Our code's search              -141531.99552  1.308     F |m| 0.00 to 0.16 Ru +1.13,+1.57,+1.63
U-ramping                      -141531.99552  1.308     F |m| 0.00 to 0.16 Ru +1.13,+1.57,+1.63

Unlike fillings after relaxation of the cell and atoms in r²SCAN+U+D4, polymorph S97. The spin orders are calculated on filling 1
state      atoms  volume (Å³ an atom)  space group  E (eV)         gap (eV)  moments (μB)
filling 1  56     14.676               P1           -141535.01398  1.71      F |m| 0.00 to 0.16 Ru +1.13,+1.58,+1.63
filling 2  56     14.677               P1           -141534.01536  1.601     F |m| 0.00 to 0.16 Ru +0.00,+1.58,+1.64

The same in HSE06+D4, polymorph S97
state      E (eV)         gap (eV)  moments (μB)
filling 1  -141352.54319  1.684     F |m| 0.00 to 0.17 Ru +1.12,+1.57,+1.62
filling 2  -141352.07457  2.098     F |m| 0.00 to 0.17 Ru +0.00,+1.57,+1.63

The primitive cell to which the supercells and wavevectors below refer, and its spins, polymorph S97
a =   7.5915  -0.0730  -0.0661  (Å; length 7.592)
b =   1.7249   8.4091  -0.1151  (Å; length 8.585)
c =   2.1450  -0.2868  12.8333  (Å; length 13.015)
element  fractional position   moment (μB)
Ru       0.3263 0.7863 0.9791  +1.13
Ru       0.7459 0.5335 0.0600  +1.57
Ru       0.8852 0.9739 0.7357  +1.63

Collinear spin orders in r²SCAN+U, polymorph S97: the lowest 14 of 32, each against parallel spins in its own supercell (rows of the matrix on the primitive cell)
supercell    spins   above parallel (meV a primitive cell)  gap (eV)
100/010/001  uud     -0.470                                 1.71
100/010/002  uddduu  -0.468                                 1.71
110/020/001  uuuddd  -0.378                                 1.71
101/011/002  ududud  -0.378                                 1.71
200/010/001  uudddu  -0.354                                 1.71
101/010/002  uddduu  -0.352                                 1.71
100/020/001  uudddu  -0.287                                 1.71
100/011/002  uddduu  -0.286                                 1.71
101/010/002  ududud  -0.266                                 1.71
200/010/001  uuuddd  -0.265                                 1.71
110/020/001  uudddu  -0.193                                 1.71
101/011/002  uddduu  -0.193                                 1.71
100/011/002  uudddu  -0.147                                 1.70
100/020/001  uddduu  -0.145                                 1.70

The order that is called the lowest from here on, polymorph S97
uud in 100/010/001

Heisenberg fit, E = −Σ J s·s′ over pairs of unit spins within 10.5 Å, polymorph S97: 32 orders, rms energy 0.267 meV, rms miss of an order that is left out 0.021 meV
pair   distance (Å)  pairs a cell  J (meV)         error (meV)
Ru–Ru  3.79–3.79     1             0.217           0.003
Ru–Ru  5.01–5.01     1             -0.100          0.003
Ru–Ru  5.24–5.24     1             -0.042          0.003
Ru–Ru  5.39–5.39     1             -0.075          0.003
Ru–Ru  5.78–5.78     1             0.006           0.003
Ru–Ru  6.21–6.21     1             -0.069          0.003
Ru–Ru  7.03–7.03     1             0.005           0.003
Ru–Ru  7.59–7.59     3             0.000           0.001
Ru–Ru  7.81–7.83     2             0.009           0.002
Ru–Ru  8.58–8.60     4             0.000           0.001
Ru–Ru  9.06–9.06     1             not determined
Ru–Ru  9.40–9.40     1             not determined
Ru–Ru  9.85–9.92     2             not determined
Ru–Ru  10.13–10.21   2             not determined
Ru–Ru  10.31–10.40   5             0.001           0.001

Our DFT code, HSE06, polymorph S97, the lowest order, run in supercell 100/010/002
Crystal: 112 atoms, lattice volume = 1643.735 Å³
Magnetization: 4.0000 μB (496.0000 up, 492.0000 down)
Absolute magnetization: 16.8541 μB (∫|ρ↑−ρ↓|, with the PAW one-centre terms)
E sigma→0 (E₀):  -282693.175265 eV

Our DFT code, HSE06, polymorph S97, a rival (uddduu in 100/010/002), run in supercell 100/010/002
Crystal: 112 atoms, lattice volume = 1643.735 Å³
Magnetization: 0.0000 μB (494.0000 up, 494.0000 down)
Absolute magnetization: 16.8549 μB (∫|ρ↑−ρ↓|, with the PAW one-centre terms)
E sigma→0 (E₀):  -282693.175265 eV

That rival above the lowest order, polymorph S97. It is the closest among the orders that fit one supercell with the lowest, kept their moments before the hybrid and differ from it in the fitted pairs' alignments. The hybrid's difference is rounded to a hundredth of a meV
functional  meV a primitive cell
r²SCAN+U    0.001
HSE06       0.000

Classical Monte Carlo on the fitted couplings, without anisotropy, polymorph S97. Those that aren't determined keep the damped fit's own values. The order parameter m is the root of the spins' share in their strongest wavevector, and the other columns are the largest cell's. χ is from the net moment's mean square with nothing subtracted, so in a cell with a net moment it grows with the cell
T (K)   m, 432 spins  m, 1440 spins  m, 4032 spins  C (k_B a spin)  χ (μB/T a spin)  net moment / saturation  wavevector
0.0409  0.810         0.824          0.630          1.02            5.33             0.010                    0.143 0.083 0.5
0.0543  0.751         0.787          0.740          0.87            6.43             0.013                    0 0 0.5
0.0721  0.619         0.655          0.695          0.97            5.67             0.013                    0 0 0.5
0.0956  0.589         0.647          0.571          1.02            7.31             0.018                    0 0 0.5
0.127   0.628         0.505          0.517          0.93            3.17             0.014                    0 0 0.5
0.168   0.526         0.446          0.373          0.99            5.52             0.020                    0 0 0.375
0.224   0.460         0.331          0.239          1.11            3.14             0.018                    0 0 0.375
0.297   0.336         0.212          0.148          1.15            1.32             0.013                    0 0 0.375

Peaks in that Monte Carlo, polymorph S97
spins  peak of m's variance (K)  maximum of smoothed C (K)  its height (k_B a spin)
432    0.11                      0.297                      1.23
1440   0.07                      0.258                      1.23
4032   0.13                      0.276                      1.29
peak of m's variance for 8 sets of couplings drawn from the fit's errors, each cooled through half as many temperatures, 432 spins (K): 0.27, 0.13, 0.05, 0.27, 0.17, 0.15, 0.05, 0.12
their standard deviation (K): 0.08
m at the lowest temperature (0.0355 K), from the smallest cell to the largest: 0.778, 0.840, 0.727
the largest cell's strongest wavevector at the 19 temperatures below the peak: 0 0 0.5 at 16; 0.143 0.083 0.5 at 3
its highest m there: 0.765
changes of that wavevector where m > 0.7: 0.04–0.04 K, [0.143, 0.083, 0.5] to [0.0, 0.0, 0.5]

The lowest order after its own relaxation in r²SCAN+U+D4, polymorph S97
state         atoms  volume (Å³ an atom)  space group  E (eV)         gap (eV)  moments (μB)
lowest order  56     14.676               P1           -141535.01446  1.71      F |m| 0.00 to 0.16 Ru +1.13,+1.57,-1.63



Our DFT code, the lowest of the runs with spin–orbit coupling, polymorph S97. Fully relativistic potentials give this energy a zero of its own.
r²SCAN+U gives a shell that isn't half full too little orbital moment, in an f shell by several times, so its orbital and total moments here are unreliable
Magnetization: |M| = 1.9969 μB,  M = (-1.0005, +0.7655, +1.5494) μB
E sigma→0 (E₀):  -141318.019314 eV
--- Hubbard shell moments (per corrected site; Tr N in electrons; μ in μ_B) ---
  shell 0 (Ru): Tr N=5.7642  μ_S=(-0.8076, +0.6184, +1.2498)  μ_L=(-0.0318, +0.0260, +0.0551)  μ=(-0.8394, +0.6445, +1.3049)
  shell 1 (Ru): Tr N=5.5121  μ_S=(-1.0819, +0.8286, +1.6686)  μ_L=(+0.0141, -0.0109, -0.0214)  μ=(-1.0678, +0.8177, +1.6472)
  shell 2 (Ru): Tr N=5.4875  μ_S=(+1.0987, -0.8417, -1.6959)  μ_L=(-0.0134, +0.0107, +0.0219)  μ=(+1.0853, -0.8309, -1.6740)

Our DFT code, high-frequency dielectric tensor by linear response in HSE06, polymorph S97, and the hybrid's share of exact exchange
  2.498   -0.016    0.012
 -0.016    2.510    0.007
  0.012    0.007    2.485
3 / trace = 3 / 7.493 = 0.4
Our DFT code warned that the k-mesh looks too coarse for this response.

On the structure relaxed in r2SCAN+EpsX+D4, polymorph S97 (56 atoms, P1, 14.397 Å³ an atom). The gaps are between the points of a coarse k-mesh, and so are upper limits
method and order                E (eV)         gap (eV)  net moment (μB)  moments (μB)
r2SCAN+EpsX+D4, lowest order    -141477.54771  4.713     2.0              F |m| 0.00 to 0.16 Ru +1.14,+1.62,-1.68
r2SCAN+EpsX+D4, parallel spins  -141477.54758  4.713     8.0              F |m| 0.00 to 0.16 Ru +1.14,+1.62,+1.68
HSE06+D4, lowest order          -141352.30451  1.765     2.0              F |m| 0.00 to 0.18 Ru +1.09,+1.51,-1.57

The lowest order's own cell after that relaxation, and its moments over 0.3 μB, polymorph S97
a =   7.6147  -0.0859  -0.0573  (Å; length 7.615)
b =   1.7150   8.3249  -0.1066  (Å; length 8.500)
c =   2.1656  -0.2799  12.6755  (Å; length 12.862)
element  fractional position   moment (μB)
Ru       0.3283 0.7850 0.9778  +1.14
Ru       0.7461 0.5357 0.0596  +1.62
Ru       0.8796 0.9756 0.7366  -1.68

### Limits

An order is the lowest only among the collinear ones that were tried, and on the one state of the open shells that they started from. Any temperature is for classical spins with fitted couplings. For an open f shell that isn't half filled, those leave out the shell's large anisotropy, and the temperature is no prediction.

## Thermal expansion and heat capacity of polymorph S97

The phonons here are calculated in the learned interatomic potential that was used for the structure search.

A harmonic crystal doesn't expand. A real one does because its frequencies change with strain, so that straining it can lower the phonons' free energy at the cost of some elastic energy. Two routes are taken. The first expands to first order about the static structure, which gives every direction. The second finds the least of the free energy over several volumes, which also gives the bulk modulus against temperature, but it keeps the static shape of the cell at each volume. Neither includes the change of frequency that the phonons' own amplitudes bring.

### Polymorph S97

The structure (P1, 56 atoms) was taken from DFT and relaxed again in the learned potential, since phonons need a structure at rest in the forces that are used. Its volume went from 14.121 to 14.571 Å³ per atom, a change of 3.2%, and the furthest that an atom moved within the cell was 0.613 Å. The conventional cell is then a = 7.615, b = 8.531 and c = 12.959 Å, with α = 90.3°, β = 81.0° and γ = 79.1°.

The force constants come from moving each of the 56 atoms of the primitive cell by ±0.02 Å along three axes, in a supercell of 448 atoms whose shortest repeat is 18.8 Å. On a mesh of 8×8×4 wave vectors, which avoids Γ, the frequencies reach 24.55 THz and average 8.73 THz. As interpolated, the lowest is imaginary, at 0.12i THz, and the 0.03% of the modes that are imaginary or under 0.1 THz are left out of every sum.

The softest interpolated modes were calculated again in supercells that hold their wave vectors, which are given in the conventional cell's reciprocal axes.

| q | Atoms in the supercell | Lowest mode as interpolated (THz) | Calculated directly (THz) |
| --- | --- | --- | --- |
| (−2/11, 2/11, −1/11) | 616 | 0.14i | 0.39 |
| (0, 1/5, 0) | 280 | 0.19i | 0.30 |

The mesh's modes are spread as follows, per atom of the crystal. Each mode is divided among the elements by their shares of its kinetic energy.

| Frequency (THz) | All | F | Ge | Ru | Hg | Pb |
| --- | --- | --- | --- | --- | --- | --- |
| 0.00 to 0.82 | 0.0564 | 0.0223 | 0.0042 | 0.0058 | 0.0093 | 0.0148 |
| 0.82 to 1.64 | 0.1902 | 0.0849 | 0.0121 | 0.0191 | 0.0307 | 0.0434 |
| 1.64 to 2.46 | 0.2321 | 0.1289 | 0.0157 | 0.0164 | 0.0199 | 0.0513 |
| 2.46 to 3.27 | 0.2160 | 0.1359 | 0.0102 | 0.0124 | 0.0218 | 0.0357 |
| 3.27 to 4.09 | 0.1738 | 0.1322 | 0.0055 | 0.0095 | 0.0108 | 0.0159 |
| 4.09 to 4.91 | 0.2054 | 0.1728 | 0.0075 | 0.0057 | 0.0054 | 0.0138 |
| 4.91 to 5.73 | 0.1509 | 0.1263 | 0.0074 | 0.0051 | 0.0033 | 0.0089 |
| 5.73 to 6.55 | 0.1864 | 0.1666 | 0.0054 | 0.0048 | 0.0020 | 0.0076 |
| 6.55 to 7.37 | 0.1420 | 0.1338 | 0.0016 | 0.0037 | 0.0008 | 0.0021 |
| 7.37 to 8.19 | 0.1429 | 0.1324 | 0.0022 | 0.0053 | 0.0010 | 0.0020 |
| 8.19 to 9.00 | 0.1789 | 0.1494 | 0.0110 | 0.0168 | 0.0008 | 0.0009 |
| 9.00 to 9.82 | 0.1116 | 0.0936 | 0.0082 | 0.0081 | 0.0007 | 0.0010 |
| 9.82 to 10.64 | 0.1203 | 0.0955 | 0.0204 | 0.0026 | 0.0003 | 0.0015 |
| 10.64 to 11.46 | 0.0714 | 0.0586 | 0.0090 | 0.0030 | 0.0001 | 0.0008 |
| 11.46 to 12.28 | 0.0357 | 0.0303 | 0.0044 | 0.0005 | 0.0001 | 0.0004 |
| 12.28 to 13.10 | 0.0140 | 0.0137 | 0.0000 | 0.0000 | 0.0000 | 0.0001 |
| 13.10 to 13.92 | 0.0223 | 0.0220 | 0.0001 | 0.0001 | 0.0000 | 0.0002 |
| 13.92 to 14.73 | 0.0760 | 0.0710 | 0.0018 | 0.0013 | 0.0000 | 0.0019 |
| 14.73 to 15.55 | 0.0742 | 0.0698 | 0.0009 | 0.0020 | 0.0000 | 0.0015 |
| 15.55 to 16.37 | 0.0988 | 0.0902 | 0.0009 | 0.0038 | 0.0000 | 0.0039 |
| 16.37 to 17.19 | 0.0557 | 0.0505 | 0.0006 | 0.0019 | 0.0000 | 0.0026 |
| 17.19 to 18.01 | 0.0696 | 0.0654 | 0.0013 | 0.0022 | 0.0000 | 0.0007 |
| 18.01 to 18.83 | 0.0372 | 0.0334 | 0.0016 | 0.0020 | 0.0000 | 0.0003 |
| 18.83 to 19.65 | 0.0748 | 0.0637 | 0.0075 | 0.0012 | 0.0000 | 0.0025 |
| 19.65 to 20.46 | 0.0611 | 0.0516 | 0.0033 | 0.0059 | 0.0000 | 0.0002 |
| 20.46 to 21.28 | 0.0592 | 0.0483 | 0.0060 | 0.0047 | 0.0000 | 0.0001 |
| 21.28 to 22.10 | 0.0753 | 0.0608 | 0.0018 | 0.0127 | 0.0000 | 0.0001 |
| 22.10 to 22.92 | 0.0497 | 0.0403 | 0.0053 | 0.0040 | 0.0000 | 0.0000 |
| 23.74 to 24.56 | 0.0179 | 0.0128 | 0.0050 | 0.0001 | 0.0000 | 0.0000 |

#### Heat capacity and entropy

With x = hν/kT, a mode adds k·x²eˣ/(eˣ − 1)² to the heat capacity, k[x/(eˣ − 1) − ln(1 − e⁻ˣ)] to the entropy, and hν/2 + kT ln(1 − e⁻ˣ) to the free energy. These are averaged over the mesh, and given per atom. The mean square frequency is 116.30 THz², which corresponds to a Debye temperature of (h/k)·√(5⟨ν²⟩/3) = 668 K.

| T (K) | Free energy (meV) | Energy (meV) | Entropy (k) | Cv (k) | Cv (J/(g K)) |
| --- | --- | --- | --- | --- | --- |
| 0 | 54.13 | 54.13 | 0.0000 | 0.0000 | 0.0000 |
| 30 | 53.94 | 54.49 | 0.2139 | 0.3688 | 0.0664 |
| 40 | 53.70 | 54.88 | 0.3430 | 0.5351 | 0.0963 |
| 50 | 53.35 | 55.41 | 0.4796 | 0.6935 | 0.1248 |
| 75 | 51.94 | 57.30 | 0.8299 | 1.0482 | 0.1887 |
| 100 | 49.78 | 59.89 | 1.1730 | 1.3409 | 0.2413 |
| 125 | 46.90 | 63.04 | 1.4988 | 1.5803 | 0.2844 |
| 150 | 43.33 | 66.67 | 1.8050 | 1.7787 | 0.3201 |
| 200 | 34.33 | 75.03 | 2.3611 | 2.0848 | 0.3752 |
| 250 | 23.08 | 84.50 | 2.8511 | 2.3027 | 0.4144 |
| 300 | 9.84 | 94.78 | 3.2855 | 2.4585 | 0.4425 |
| 350 | −5.16 | 105.63 | 3.6734 | 2.5712 | 0.4628 |
| 400 | −21.75 | 116.89 | 4.0224 | 2.6541 | 0.4777 |
| 450 | −39.78 | 128.47 | 4.3387 | 2.7161 | 0.4888 |
| 500 | −59.10 | 140.28 | 4.6275 | 2.7635 | 0.4974 |
| 600 | −101.24 | 164.40 | 5.1376 | 2.8293 | 0.5092 |
| 700 | −147.45 | 188.97 | 5.5771 | 2.8714 | 0.5168 |
| 800 | −197.20 | 213.85 | 5.9625 | 2.8998 | 0.5219 |
| 900 | −250.09 | 238.93 | 6.3053 | 2.9198 | 0.5255 |
| 1000 | −305.77 | 264.15 | 6.6137 | 2.9344 | 0.5281 |

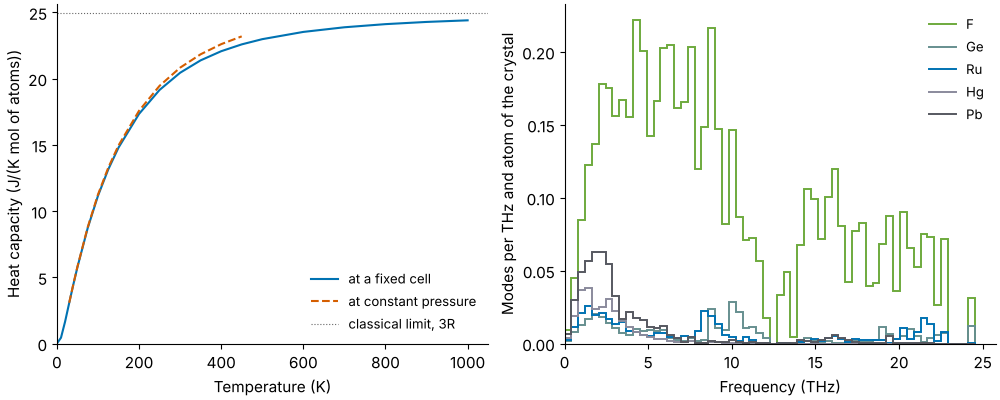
The lattice's heat capacity in S97 (left), and the density of the phonons from which it comes, divided among the elements by their shares of each mode's kinetic energy (right). The curve at constant pressure ends before the strain from warming passes 1.7% in the mean or 3% in one direction.

#### Stiffness

The cell was strained by ±0.6% in each of the six Voigt directions, with shears as engineering strains, and its atoms were relaxed each time. x, y and z are the Cartesian axes in which the conventional cell's unit vectors are a = (1.000, −0.012, −0.009), b = (0.200, 0.980, −0.015), c = (0.166, −0.024, 0.986). Stresses are in GPa, and positive in tension.

| Strain | xx | yy | zz | yz | xz | xy | Energy (meV/atom) | Largest shift (Å) |
| --- | --- | --- | --- | --- | --- | --- | --- | --- |
| +xx | 0.162 | 0.080 | 0.070 | 0.013 | −0.011 | 0.019 | 0.046 | 0.040 |
| −xx | −0.183 | −0.092 | −0.084 | −0.011 | 0.008 | −0.020 | 0.049 | 0.041 |
| +yy | 0.084 | 0.194 | 0.099 | 0.031 | 0.004 | 0.023 | 0.053 | 0.040 |
| −yy | −0.088 | −0.195 | −0.100 | −0.032 | −0.003 | −0.023 | 0.053 | 0.043 |
| +zz | 0.069 | 0.097 | 0.272 | −0.006 | −0.014 | 0.014 | 0.076 | 0.042 |
| −zz | −0.077 | −0.110 | −0.228 | 0.034 | 0.001 | −0.021 | 0.062 | 0.057 |
| +yz | 0.011 | 0.031 | −0.007 | 0.074 | −0.011 | −0.008 | 0.020 | 0.025 |
| −yz | −0.009 | −0.034 | 0.035 | −0.062 | 0.004 | 0.006 | 0.019 | 0.036 |
| +xz | −0.010 | 0.002 | −0.018 | −0.011 | 0.092 | 0.003 | 0.025 | 0.019 |
| −xz | 0.009 | −0.004 | 0.014 | 0.012 | −0.093 | −0.002 | 0.025 | 0.019 |
| +xy | 0.019 | 0.022 | 0.014 | −0.007 | 0.003 | 0.083 | 0.023 | 0.017 |
| −xy | −0.021 | −0.024 | −0.014 | 0.008 | −0.003 | −0.084 | 0.023 | 0.018 |

Each column of the stiffness is the difference between two such stresses over 0.012. So C₁₁ = (0.162 − (−0.183))/0.012 = 28.8 GPa. Making the matrix symmetric and giving it the relaxed structure's symmetry changes no entry by more than 0.7 GPa.

| C (GPa) | xx | yy | zz | yz | xz | xy |
| --- | --- | --- | --- | --- | --- | --- |
| xx | 28.8 | 14.4 | 12.5 | 1.8 | −1.6 | 3.3 |
| yy | 14.4 | 32.4 | 16.9 | 5.3 | 0.5 | 3.8 |
| zz | 12.5 | 16.9 | 41.7 | −3.5 | −2.0 | 2.6 |
| yz | 1.8 | 5.3 | −3.5 | 11.3 | −1.6 | −1.2 |
| xz | −1.6 | 0.5 | −2.0 | −1.6 | 15.4 | 0.5 |
| xy | 3.3 | 3.8 | 2.6 | −1.2 | 0.5 | 13.9 |

Its least eigenvalue is 6.9 GPa, so it resists every strain. Its inverse is the compliance S, and one over the sum of S's upper left nine entries is the static bulk modulus under even pressure, 19.3 GPa.

#### Grüneisen parameters

The force constants were calculated again in each of the twelve strained cells. A mode with eigenvector e and angular frequency ω then has γᵢ = −⟨e|∂D/∂εᵢ|e⟩/(2ω²) = −∂ln ω/∂εᵢ, where D is the dynamical matrix, and its volume parameter is the mean of γ along x, y and z. The optical modes at Γ are these. Modes within 0.005 THz share their mean. No separate long-range electric term is added to the phonons, so the splitting of longitudinal from transverse optical modes is missing at Γ and rough near it.

| Mode | THz | Mostly | γ xx | γ yy | γ zz | γ volume |
| --- | --- | --- | --- | --- | --- | --- |
| 4 | 0.84 | F 43% | −2.43 | −1.95 | −2.56 | −2.31 |
| 5 | 0.99 | Hg 42% | 3.94 | 1.41 | 2.50 | 2.62 |
| 6 | 1.05 | F 32% | −0.23 | 0.32 | −2.55 | −0.82 |
| 7 | 1.08 | F 41% | −0.04 | −0.57 | −1.16 | −0.59 |
| 8 | 1.14 | F 55% | 0.21 | 0.79 | −2.17 | −0.39 |
| 9 | 1.28 | F 37% | 0.04 | 0.19 | 0.61 | 0.28 |
| 10 | 1.30 | F 50% | 0.53 | 0.54 | −1.39 | −0.11 |
| 11 | 1.36 | F 38% | 0.35 | 0.62 | −2.47 | −0.50 |
| 12 | 1.45 | Pb 42% | 0.47 | 0.23 | −0.49 | 0.07 |
| 13 | 1.52 | F 49% | 1.37 | 1.23 | 0.19 | 0.93 |
| 14 | 1.54 | F 64% | 1.73 | −0.07 | −2.04 | −0.12 |
| 15 | 1.58 | F 53% | 1.37 | 1.51 | −0.46 | 0.81 |
| 16 | 1.71 | F 57% | 0.26 | 1.01 | 0.84 | 0.70 |
| 17 | 1.82 | F 44% | 0.02 | 1.11 | 0.13 | 0.42 |
| 18 | 1.87 | F 58% | 2.26 | 1.99 | −0.08 | 1.39 |
| 19 | 1.98 | F 49% | 0.99 | 0.55 | 0.41 | 0.65 |
| 20 | 2.03 | F 63% | 2.04 | 0.54 | 0.82 | 1.13 |
| 21 | 2.12 | F 70% | 0.44 | −0.06 | 2.67 | 1.02 |
| 22 | 2.15 | F 51% | 0.04 | 1.73 | −0.94 | 0.28 |
| 23 | 2.20 | F 65% | 1.88 | 2.72 | 1.17 | 1.92 |
| 24 | 2.22 | F 74% | 1.20 | −0.24 | 0.44 | 0.47 |
| 25 | 2.34 | F 54% | 1.21 | −0.18 | 0.37 | 0.47 |
| 26 | 2.39 | F 62% | 0.89 | 0.57 | 0.64 | 0.70 |
| 27 | 2.45 | F 66% | 1.10 | 0.50 | 0.76 | 0.79 |
| 28 | 2.49 | F 52% | 1.10 | 1.08 | 0.96 | 1.05 |
| 29 | 2.54 | F 55% | 1.72 | 1.60 | 0.93 | 1.42 |
| 30 | 2.59 | F 60% | 1.21 | 1.23 | 1.48 | 1.31 |
| 31 | 2.67 | F 63% | 1.91 | 0.03 | 0.37 | 0.77 |
| 32 | 2.78 | F 53% | 1.16 | 1.43 | 1.76 | 1.45 |
| 33 | 2.82 | F 61% | 0.87 | 1.35 | 1.05 | 1.09 |
| 34 | 2.85 | F 68% | 1.99 | 1.52 | 0.77 | 1.43 |
| 35 | 2.94 | F 69% | 0.67 | 1.03 | 0.19 | 0.63 |
| 36 | 3.01 | F 65% | 0.68 | 1.03 | 0.49 | 0.73 |
| 37 | 3.16 | F 71% | 0.74 | 0.47 | 0.55 | 0.59 |
| 38 | 3.20 | F 69% | 0.72 | 0.49 | 1.79 | 1.00 |
| 39 | 3.26 | F 60% | 0.80 | 0.28 | 0.18 | 0.42 |
| 40 | 3.34 | F 82% | 1.77 | 1.06 | 0.95 | 1.26 |
| 41 | 3.41 | F 72% | 1.38 | 0.72 | 0.63 | 0.91 |
| 42 | 3.48 | F 66% | 0.80 | 0.65 | 1.38 | 0.94 |
| 43 | 3.58 | F 83% | 0.66 | 0.98 | 0.51 | 0.71 |
| 44 | 3.59 | F 77% | 1.02 | 0.90 | 0.46 | 0.79 |
| 45 | 3.75 | F 70% | 0.82 | 0.51 | 0.57 | 0.63 |
| 46 | 3.86 | F 82% | 0.86 | −0.24 | 0.06 | 0.23 |
| 47 | 3.91 | F 74% | 0.74 | 0.02 | 1.50 | 0.75 |
| 48 | 3.92 | F 70% | 0.46 | 0.68 | 0.59 | 0.58 |
| 49 | 4.02 | F 73% | 0.81 | 0.77 | 0.89 | 0.82 |
| 50 | 4.16 | F 86% | 0.64 | 0.88 | 0.99 | 0.84 |
| 51 | 4.23 | F 85% | 0.77 | 0.25 | 0.37 | 0.46 |
| 52 | 4.29 | F 85% | 0.84 | 1.05 | 0.51 | 0.80 |
| 53 | 4.40 | F 87% | 0.59 | 0.60 | 0.53 | 0.57 |
| 54 | 4.47 | F 89% | 0.64 | 0.50 | 0.73 | 0.62 |
| 55 | 4.51 | F 84% | 0.60 | 0.42 | 0.13 | 0.38 |
| 56 | 4.56 | F 86% | 0.81 | 0.69 | 0.76 | 0.75 |
| 57 | 4.60 | F 80% | 1.01 | 0.72 | 0.70 | 0.81 |
| 58 | 4.63 | F 88% | 0.91 | 0.56 | 0.63 | 0.70 |
| 59 | 4.66 | F 85% | 0.66 | 0.64 | 0.29 | 0.53 |
| 60 | 4.80 | F 80% | 0.84 | 1.09 | 0.52 | 0.81 |
| 61 | 4.86 | F 73% | 0.52 | 0.89 | 0.31 | 0.57 |
| 62 | 5.09 | F 89% | 0.63 | 0.84 | 0.98 | 0.82 |
| 63 | 5.11 | F 81% | 0.32 | 0.52 | 0.42 | 0.42 |
| 64 | 5.26 | F 88% | 0.33 | 0.20 | 0.15 | 0.23 |
| 65 | 5.35 | F 89% | 0.38 | 0.67 | 0.71 | 0.59 |
| 66 | 5.47 | F 88% | 0.37 | 0.38 | 0.34 | 0.37 |
| 67 | 5.51 | F 86% | 0.53 | 0.58 | 1.22 | 0.78 |
| 68 | 5.57 | F 78% | 0.30 | 0.40 | 0.97 | 0.56 |
| 69 | 5.65 | F 82% | 0.37 | 0.62 | 0.29 | 0.43 |
| 70 | 5.79 | F 86% | 0.26 | 0.22 | 0.77 | 0.42 |
| 71 | 5.80 | F 89% | 0.51 | 0.59 | 0.61 | 0.57 |
| 72 | 5.92 | F 87% | 0.29 | 0.42 | 0.71 | 0.47 |
| 73 | 6.04 | F 88% | 0.34 | 0.32 | 0.80 | 0.48 |
| 74 | 6.07 | F 95% | 0.40 | 0.23 | 0.05 | 0.22 |
| 75 | 6.14 | F 88% | 0.24 | 0.28 | 0.49 | 0.33 |
| 76 | 6.29 | F 87% | 0.39 | 0.12 | 0.57 | 0.36 |
| 77 | 6.36 | F 96% | 0.50 | 0.28 | 0.49 | 0.42 |
| 78 | 6.42 | F 93% | 0.86 | 0.66 | 0.49 | 0.67 |
| 79 | 6.53 | F 95% | 0.27 | 0.08 | −0.03 | 0.11 |
| 80 | 6.55 | F 95% | 0.49 | 0.47 | 0.55 | 0.50 |
| 81 | 6.62 | F 92% | 0.34 | 0.55 | 0.39 | 0.43 |
| 82 | 6.82 | F 92% | 0.38 | 0.45 | 0.11 | 0.31 |
| 83 | 6.87 | F 96% | 0.53 | 0.29 | 0.54 | 0.45 |
| 84 | 6.98 | F 97% | 0.57 | 0.22 | −0.05 | 0.25 |
| 85 | 7.05 | F 92% | 0.44 | 0.43 | 0.35 | 0.41 |
| 86 | 7.16 | F 95% | 0.22 | 0.28 | 0.34 | 0.28 |
| 87 | 7.30 | F 95% | 0.48 | 0.40 | 0.44 | 0.44 |
| 88 | 7.43 | F 96% | 0.37 | 0.28 | 0.49 | 0.38 |
| 89 | 7.47 | F 93% | 0.29 | 0.06 | 0.22 | 0.19 |
| 90 | 7.52 | F 94% | 0.92 | 1.23 | 0.73 | 0.96 |
| 91 | 7.62 | F 92% | 0.91 | 0.26 | 0.45 | 0.54 |
| 92 | 7.71 | F 94% | 0.86 | 0.00 | 0.52 | 0.46 |
| 93 | 7.92 | F 97% | 0.40 | 0.24 | 0.14 | 0.26 |
| 94 | 8.01 | F 95% | 0.38 | 0.12 | 0.49 | 0.33 |
| 95 | 8.11 | F 81% | 0.10 | 0.29 | 0.02 | 0.14 |
| 96 | 8.20 | F 87% | 0.29 | 0.20 | 0.25 | 0.24 |
| 97 | 8.26 | F 86% | 0.23 | 0.08 | 0.23 | 0.18 |
| 98 | 8.30 | F 89% | 0.45 | 0.20 | 0.39 | 0.35 |
| 99 | 8.56 | F 82% | 0.18 | −0.11 | 0.17 | 0.08 |
| 100 | 8.62 | F 85% | 0.91 | 0.23 | 0.48 | 0.54 |
| 101 | 8.69 | F 79% | 0.29 | 0.20 | 0.33 | 0.27 |
| 102 | 8.74 | F 78% | 0.38 | 0.29 | 0.33 | 0.33 |
| 103 | 8.86 | F 89% | 0.24 | 0.30 | 0.22 | 0.26 |
| 104 | 8.93 | F 87% | 0.72 | 0.08 | 0.28 | 0.36 |
| 105 | 8.95 | F 81% | 0.26 | −0.01 | 0.44 | 0.23 |
| 106 | 9.00 | F 79% | 0.52 | 0.31 | 0.31 | 0.38 |
| 107 | 9.05 | F 83% | 0.27 | 0.16 | 0.51 | 0.31 |
| 108 | 9.13 | F 94% | 0.34 | 0.31 | 0.36 | 0.34 |
| 109 | 9.32 | F 74% | 0.26 | 0.37 | 0.57 | 0.40 |
| 110 | 9.45 | F 83% | 0.51 | 0.19 | −0.24 | 0.15 |
| 111 | 9.75 | F 79% | 0.35 | 0.55 | 1.07 | 0.66 |
| 112 | 9.83 | F 86% | 0.31 | −0.08 | 0.27 | 0.17 |
| 113 | 9.92 | F 77% | 0.54 | 0.75 | 1.14 | 0.81 |
| 114 | 9.98 | F 91% | 0.24 | 0.30 | 0.98 | 0.51 |
| 115 | 10.02 | F 69% | 0.27 | 0.09 | 0.54 | 0.30 |
| 116 | 10.25 | F 76% | 0.32 | 0.43 | 0.33 | 0.36 |
| 117 | 10.32 | F 74% | 0.41 | 0.12 | 0.21 | 0.25 |
| 118 | 10.58 | F 82% | 0.52 | 0.30 | 0.15 | 0.32 |
| 119 | 10.87 | F 81% | 0.35 | −0.01 | 0.09 | 0.14 |
| 120 | 10.94 | F 83% | 0.52 | 0.35 | 0.81 | 0.56 |
| 121 | 11.15 | F 74% | 0.32 | 0.04 | 0.52 | 0.30 |
| 122 | 11.44 | F 92% | 0.43 | 0.27 | 0.87 | 0.52 |
| 123 | 11.61 | F 89% | −0.13 | 0.21 | −0.04 | 0.01 |
| 124 | 11.84 | F 80% | 0.28 | −0.05 | 0.65 | 0.29 |
| 125 | 13.01 | F 98% | 0.29 | 0.53 | 0.15 | 0.32 |
| 126 | 13.41 | F 99% | 0.15 | 0.31 | 0.53 | 0.33 |
| 127 | 13.98 | F 93% | 0.46 | 0.19 | 0.42 | 0.36 |
| 128 | 14.38 | F 95% | 0.20 | 0.23 | 0.56 | 0.33 |
| 129 | 14.44 | F 93% | 0.22 | 0.38 | 0.63 | 0.41 |
| 130 | 14.53 | F 90% | 0.19 | 0.47 | 0.56 | 0.41 |
| 131 | 14.84 | F 95% | 0.30 | 0.42 | 0.66 | 0.46 |
| 132 | 15.00 | F 93% | 0.49 | 0.66 | 0.93 | 0.69 |
| 133 | 15.16 | F 97% | 0.23 | 0.31 | 0.38 | 0.31 |
| 134 | 15.49 | F 93% | 0.34 | 0.44 | 0.64 | 0.47 |
| 135 | 15.61 | F 92% | 0.19 | 0.29 | 0.72 | 0.40 |
| 136 | 15.63 | F 91% | 0.18 | 0.33 | 0.80 | 0.44 |
| 137 | 15.92 | F 93% | 0.34 | 0.34 | 0.56 | 0.41 |
| 138 | 16.03 | F 88% | −0.03 | 0.33 | −0.01 | 0.10 |
| 139 | 16.06 | F 91% | −0.11 | 0.15 | 0.16 | 0.07 |
| 140 | 16.28 | F 94% | 0.15 | 0.29 | 0.60 | 0.35 |
| 141 | 16.36 | F 88% | 0.22 | 0.35 | 0.35 | 0.31 |
| 142 | 16.65 | F 90% | −0.17 | 0.23 | 0.25 | 0.10 |
| 143 | 16.86 | F 91% | 0.29 | 0.41 | 0.52 | 0.40 |
| 144 | 17.25 | F 93% | 0.26 | 0.39 | 0.40 | 0.35 |
| 145 | 17.44 | F 94% | 0.11 | 0.22 | 0.34 | 0.23 |
| 146 | 17.69 | F 95% | 0.13 | 0.23 | 0.31 | 0.23 |
| 147 | 17.89 | F 97% | 0.18 | 0.22 | 0.34 | 0.25 |
| 148 | 18.30 | F 91% | 0.15 | 0.20 | 0.04 | 0.13 |
| 149 | 18.65 | F 88% | 0.13 | 0.26 | 0.18 | 0.19 |
| 150 | 18.91 | F 88% | 0.27 | 0.41 | 0.47 | 0.39 |
| 151 | 19.00 | F 75% | 0.47 | 0.44 | 0.10 | 0.33 |
| 152 | 19.31 | F 80% | 0.18 | 0.23 | −0.16 | 0.08 |
| 153 | 19.45 | F 85% | 0.08 | 0.10 | −0.21 | −0.01 |
| 154 | 19.56 | F 93% | 0.09 | 0.19 | 0.30 | 0.19 |
| 155 | 20.03 | F 80% | −0.12 | 0.11 | −0.82 | −0.27 |
| 156 | 20.21 | F 92% | 0.01 | 0.10 | 0.16 | 0.09 |
| 157 | 20.39 | F 81% | 0.06 | 0.08 | −0.13 | 0.00 |
| 158 | 20.54 | F 89% | 0.01 | −0.06 | 0.17 | 0.04 |
| 159 | 20.95 | F 76% | 0.03 | 0.10 | 0.38 | 0.17 |
| 160 | 21.26 | F 81% | 0.06 | 0.05 | 0.12 | 0.08 |
| 161 | 21.41 | F 80% | 0.14 | 0.01 | 0.19 | 0.11 |
| 162 | 21.55 | F 78% | 0.19 | 0.07 | 0.23 | 0.16 |
| 163 | 21.65 | F 84% | 0.09 | 0.09 | 0.27 | 0.15 |
| 164 | 21.93 | F 82% | 0.10 | 0.05 | 0.11 | 0.09 |
| 165 | 22.08 | F 80% | 0.24 | −0.06 | 0.09 | 0.09 |
| 166 | 22.62 | F 82% | 0.08 | 0.07 | 0.44 | 0.20 |
| 167 | 22.75 | F 84% | 0.06 | −0.07 | 0.11 | 0.03 |
| 168 | 24.50 | F 72% | 0.10 | 0.08 | −0.05 | 0.05 |

Over the whole mesh, with the branches numbered by frequency at each wave vector:

| Branch | Range (THz) | Mean γ | Its standard deviation | Heat capacity at 300 K (k) | Mostly |
| --- | --- | --- | --- | --- | --- |
| 1 | 0.12i to 0.61 | −2.06 | 10.06 | 0.953 | F 41% |
| 2 | 0.13 to 0.75 | 2.00 | 4.34 | 0.999 | F 39% |
| 3 | 0.26 to 0.87 | 0.21 | 2.54 | 0.999 | F 38% |
| 4 | 0.67 to 0.98 | 0.11 | 1.73 | 0.998 | F 39% |
| 5 | 0.84 to 1.06 | 0.50 | 1.29 | 0.998 | F 39% |
| 6 | 0.92 to 1.14 | 0.62 | 0.92 | 0.998 | F 42% |
| 7 | 1.05 to 1.23 | 0.65 | 0.71 | 0.997 | F 43% |
| 8 | 1.11 to 1.28 | 0.53 | 0.57 | 0.997 | F 43% |
| 9 | 1.21 to 1.36 | 0.46 | 0.59 | 0.997 | F 43% |
| 10 | 1.27 to 1.42 | 0.43 | 0.55 | 0.996 | F 44% |
| 11 | 1.32 to 1.46 | 0.46 | 0.69 | 0.996 | F 46% |
| 12 | 1.38 to 1.53 | 0.36 | 0.52 | 0.995 | F 48% |
| 13 | 1.48 to 1.64 | 0.44 | 0.42 | 0.995 | F 52% |
| 14 | 1.54 to 1.67 | 0.62 | 0.45 | 0.994 | F 52% |
| 15 | 1.60 to 1.77 | 0.60 | 0.50 | 0.994 | F 50% |
| 16 | 1.68 to 1.83 | 0.62 | 0.42 | 0.993 | F 51% |
| 17 | 1.75 to 1.89 | 0.75 | 0.48 | 0.993 | F 51% |
| 18 | 1.86 to 1.96 | 0.76 | 0.40 | 0.992 | F 52% |
| 19 | 1.92 to 2.04 | 0.81 | 0.38 | 0.992 | F 53% |
| 20 | 1.97 to 2.07 | 0.89 | 0.34 | 0.991 | F 56% |
| 21 | 2.03 to 2.15 | 0.92 | 0.36 | 0.991 | F 57% |
| 22 | 2.09 to 2.20 | 0.99 | 0.28 | 0.990 | F 57% |
| 23 | 2.15 to 2.25 | 1.01 | 0.29 | 0.990 | F 59% |
| 24 | 2.19 to 2.29 | 0.85 | 0.27 | 0.989 | F 59% |
| 25 | 2.25 to 2.36 | 0.95 | 0.36 | 0.989 | F 60% |
| 26 | 2.32 to 2.44 | 0.90 | 0.28 | 0.988 | F 59% |
| 27 | 2.36 to 2.48 | 0.86 | 0.26 | 0.987 | F 57% |
| 28 | 2.45 to 2.52 | 0.98 | 0.25 | 0.987 | F 59% |
| 29 | 2.48 to 2.57 | 1.04 | 0.23 | 0.986 | F 58% |
| 30 | 2.53 to 2.65 | 1.04 | 0.21 | 0.986 | F 58% |
| 31 | 2.60 to 2.72 | 1.06 | 0.20 | 0.985 | F 62% |
| 32 | 2.66 to 2.79 | 1.01 | 0.26 | 0.984 | F 64% |
| 33 | 2.71 to 2.85 | 1.01 | 0.31 | 0.984 | F 61% |
| 34 | 2.81 to 2.93 | 0.88 | 0.23 | 0.983 | F 61% |
| 35 | 2.86 to 3.01 | 0.83 | 0.17 | 0.982 | F 63% |
| 36 | 2.96 to 3.07 | 0.81 | 0.18 | 0.981 | F 66% |
| 37 | 3.04 to 3.15 | 0.84 | 0.21 | 0.980 | F 67% |
| 38 | 3.11 to 3.23 | 0.84 | 0.20 | 0.979 | F 69% |
| 39 | 3.17 to 3.30 | 0.75 | 0.20 | 0.978 | F 70% |
| 40 | 3.27 to 3.38 | 0.91 | 0.23 | 0.977 | F 73% |
| 41 | 3.37 to 3.45 | 0.81 | 0.22 | 0.976 | F 73% |
| 42 | 3.44 to 3.52 | 0.90 | 0.19 | 0.975 | F 72% |
| 43 | 3.50 to 3.60 | 0.82 | 0.18 | 0.974 | F 76% |
| 44 | 3.59 to 3.67 | 0.67 | 0.13 | 0.972 | F 84% |
| 45 | 3.75 to 3.83 | 0.41 | 0.13 | 0.970 | F 76% |
| 46 | 3.82 to 3.93 | 0.61 | 0.13 | 0.969 | F 77% |
| 47 | 3.88 to 4.00 | 0.65 | 0.15 | 0.968 | F 77% |
| 48 | 3.93 to 4.05 | 0.66 | 0.13 | 0.967 | F 78% |
| 49 | 4.00 to 4.13 | 0.63 | 0.09 | 0.965 | F 75% |
| 50 | 4.13 to 4.20 | 0.62 | 0.10 | 0.964 | F 80% |
| 51 | 4.19 to 4.28 | 0.74 | 0.12 | 0.962 | F 82% |
| 52 | 4.27 to 4.36 | 0.65 | 0.11 | 0.961 | F 85% |
| 53 | 4.35 to 4.43 | 0.62 | 0.10 | 0.960 | F 86% |
| 54 | 4.39 to 4.48 | 0.61 | 0.11 | 0.959 | F 86% |
| 55 | 4.46 to 4.52 | 0.60 | 0.14 | 0.958 | F 86% |
| 56 | 4.51 to 4.56 | 0.60 | 0.10 | 0.957 | F 87% |
| 57 | 4.56 to 4.62 | 0.72 | 0.12 | 0.956 | F 85% |
| 58 | 4.60 to 4.68 | 0.82 | 0.10 | 0.955 | F 87% |
| 59 | 4.67 to 4.77 | 0.57 | 0.07 | 0.954 | F 82% |
| 60 | 4.79 to 4.91 | 0.83 | 0.07 | 0.952 | F 84% |
| 61 | 4.86 to 5.03 | 0.60 | 0.09 | 0.949 | F 77% |
| 62 | 5.02 to 5.14 | 0.63 | 0.07 | 0.947 | F 86% |
| 63 | 5.11 to 5.21 | 0.47 | 0.09 | 0.945 | F 82% |
| 64 | 5.18 to 5.29 | 0.42 | 0.09 | 0.944 | F 83% |
| 65 | 5.29 to 5.39 | 0.57 | 0.06 | 0.941 | F 85% |
| 66 | 5.40 to 5.52 | 0.47 | 0.09 | 0.939 | F 87% |
| 67 | 5.49 to 5.58 | 0.48 | 0.12 | 0.937 | F 84% |
| 68 | 5.56 to 5.66 | 0.54 | 0.07 | 0.935 | F 83% |
| 69 | 5.63 to 5.78 | 0.53 | 0.06 | 0.933 | F 84% |
| 70 | 5.74 to 5.84 | 0.54 | 0.07 | 0.931 | F 86% |
| 71 | 5.80 to 5.89 | 0.48 | 0.06 | 0.930 | F 84% |
| 72 | 5.92 to 5.98 | 0.50 | 0.06 | 0.928 | F 85% |
| 73 | 6.02 to 6.09 | 0.33 | 0.05 | 0.925 | F 89% |
| 74 | 6.07 to 6.16 | 0.34 | 0.08 | 0.924 | F 90% |
| 75 | 6.12 to 6.20 | 0.30 | 0.08 | 0.923 | F 89% |
| 76 | 6.20 to 6.28 | 0.44 | 0.07 | 0.921 | F 91% |
| 77 | 6.26 to 6.36 | 0.42 | 0.05 | 0.919 | F 95% |
| 78 | 6.35 to 6.44 | 0.51 | 0.09 | 0.917 | F 94% |
| 79 | 6.46 to 6.55 | 0.29 | 0.08 | 0.915 | F 93% |
| 80 | 6.54 to 6.62 | 0.45 | 0.08 | 0.913 | F 93% |
| 81 | 6.63 to 6.72 | 0.52 | 0.05 | 0.910 | F 93% |
| 82 | 6.76 to 6.82 | 0.25 | 0.07 | 0.907 | F 94% |
| 83 | 6.82 to 6.88 | 0.38 | 0.06 | 0.906 | F 95% |
| 84 | 6.98 to 7.04 | 0.29 | 0.03 | 0.902 | F 97% |
| 85 | 7.05 to 7.10 | 0.32 | 0.04 | 0.900 | F 93% |
| 86 | 7.13 to 7.19 | 0.23 | 0.03 | 0.897 | F 95% |
| 87 | 7.26 to 7.33 | 0.42 | 0.03 | 0.894 | F 95% |
| 88 | 7.40 to 7.46 | 0.49 | 0.12 | 0.890 | F 95% |
| 89 | 7.45 to 7.50 | 0.42 | 0.19 | 0.889 | F 94% |
| 90 | 7.49 to 7.54 | 0.72 | 0.34 | 0.888 | F 93% |
| 91 | 7.56 to 7.68 | 0.47 | 0.10 | 0.885 | F 91% |
| 92 | 7.68 to 7.74 | 0.50 | 0.05 | 0.882 | F 94% |
| 93 | 7.92 to 7.96 | 0.25 | 0.02 | 0.876 | F 97% |
| 94 | 7.98 to 8.02 | 0.35 | 0.04 | 0.874 | F 95% |
| 95 | 8.11 to 8.17 | 0.21 | 0.04 | 0.870 | F 82% |
| 96 | 8.19 to 8.24 | 0.26 | 0.06 | 0.868 | F 86% |
| 97 | 8.24 to 8.28 | 0.18 | 0.03 | 0.866 | F 86% |
| 98 | 8.28 to 8.31 | 0.27 | 0.07 | 0.865 | F 87% |
| 99 | 8.52 to 8.57 | 0.16 | 0.04 | 0.858 | F 82% |
| 100 | 8.60 to 8.73 | 0.43 | 0.06 | 0.854 | F 84% |
| 101 | 8.70 to 8.77 | 0.33 | 0.06 | 0.852 | F 84% |
| 102 | 8.74 to 8.81 | 0.30 | 0.04 | 0.851 | F 81% |
| 103 | 8.80 to 8.86 | 0.38 | 0.08 | 0.849 | F 82% |
| 104 | 8.87 to 8.93 | 0.27 | 0.04 | 0.847 | F 82% |
| 105 | 8.92 to 8.96 | 0.25 | 0.06 | 0.846 | F 82% |
| 106 | 9.00 to 9.05 | 0.33 | 0.10 | 0.843 | F 84% |
| 107 | 9.03 to 9.09 | 0.42 | 0.09 | 0.842 | F 86% |
| 108 | 9.13 to 9.16 | 0.33 | 0.03 | 0.839 | F 93% |
| 109 | 9.31 to 9.34 | 0.41 | 0.01 | 0.834 | F 75% |
| 110 | 9.45 to 9.54 | 0.18 | 0.01 | 0.828 | F 83% |
| 111 | 9.73 to 9.78 | 0.61 | 0.05 | 0.820 | F 81% |
| 112 | 9.80 to 9.85 | 0.26 | 0.06 | 0.817 | F 86% |
| 113 | 9.87 to 9.92 | 0.77 | 0.11 | 0.815 | F 79% |
| 114 | 9.97 to 10.03 | 0.44 | 0.11 | 0.812 | F 83% |
| 115 | 10.01 to 10.06 | 0.40 | 0.14 | 0.810 | F 76% |
| 116 | 10.20 to 10.27 | 0.36 | 0.02 | 0.804 | F 75% |
| 117 | 10.28 to 10.46 | 0.32 | 0.04 | 0.799 | F 77% |
| 118 | 10.53 to 10.61 | 0.24 | 0.06 | 0.792 | F 80% |
| 119 | 10.86 to 10.91 | 0.32 | 0.10 | 0.782 | F 81% |
| 120 | 10.93 to 10.97 | 0.43 | 0.09 | 0.779 | F 82% |
| 121 | 11.10 to 11.17 | 0.28 | 0.01 | 0.773 | F 74% |
| 122 | 11.43 to 11.45 | 0.58 | 0.02 | 0.762 | F 91% |
| 123 | 11.53 to 11.61 | −0.07 | 0.04 | 0.758 | F 90% |
| 124 | 11.83 to 11.92 | 0.29 | 0.00 | 0.747 | F 80% |
| 125 | 12.86 to 13.21 | 0.32 | 0.04 | 0.705 | F 98% |
| 126 | 13.39 to 13.52 | 0.32 | 0.03 | 0.689 | F 99% |
| 127 | 13.90 to 14.13 | 0.36 | 0.02 | 0.670 | F 94% |
| 128 | 14.17 to 14.38 | 0.35 | 0.06 | 0.658 | F 94% |
| 129 | 14.40 to 14.50 | 0.33 | 0.06 | 0.653 | F 93% |
| 130 | 14.53 to 14.71 | 0.53 | 0.09 | 0.646 | F 93% |
| 131 | 14.69 to 14.86 | 0.48 | 0.13 | 0.641 | F 95% |
| 132 | 14.80 to 15.06 | 0.49 | 0.10 | 0.635 | F 95% |
| 133 | 14.93 to 15.21 | 0.50 | 0.13 | 0.629 | F 94% |
| 134 | 15.22 to 15.49 | 0.39 | 0.04 | 0.620 | F 95% |
| 135 | 15.47 to 15.63 | 0.40 | 0.04 | 0.612 | F 92% |
| 136 | 15.62 to 15.78 | 0.48 | 0.05 | 0.607 | F 91% |
| 137 | 15.76 to 15.98 | 0.25 | 0.10 | 0.599 | F 91% |
| 138 | 15.96 to 16.07 | 0.16 | 0.10 | 0.594 | F 91% |
| 139 | 16.06 to 16.28 | 0.20 | 0.12 | 0.591 | F 90% |
| 140 | 16.28 to 16.40 | 0.34 | 0.04 | 0.583 | F 93% |
| 141 | 16.36 to 16.48 | 0.48 | 0.08 | 0.580 | F 92% |
| 142 | 16.49 to 16.72 | 0.29 | 0.05 | 0.573 | F 90% |
| 143 | 16.78 to 16.99 | 0.12 | 0.08 | 0.562 | F 90% |
| 144 | 17.13 to 17.33 | 0.33 | 0.04 | 0.549 | F 92% |
| 145 | 17.37 to 17.55 | 0.21 | 0.03 | 0.542 | F 93% |
| 146 | 17.62 to 17.77 | 0.20 | 0.02 | 0.533 | F 95% |
| 147 | 17.88 to 18.01 | 0.26 | 0.01 | 0.525 | F 95% |
| 148 | 18.13 to 18.35 | 0.22 | 0.03 | 0.515 | F 90% |
| 149 | 18.42 to 18.63 | 0.15 | 0.03 | 0.505 | F 89% |
| 150 | 18.79 to 18.94 | 0.35 | 0.02 | 0.492 | F 89% |
| 151 | 19.01 to 19.24 | 0.18 | 0.09 | 0.483 | F 77% |
| 152 | 19.31 to 19.43 | 0.04 | 0.02 | 0.475 | F 84% |
| 153 | 19.46 to 19.59 | 0.11 | 0.05 | 0.470 | F 89% |
| 154 | 19.56 to 19.94 | 0.07 | 0.09 | 0.462 | F 86% |
| 155 | 20.02 to 20.17 | −0.08 | 0.12 | 0.451 | F 84% |
| 156 | 20.19 to 20.31 | 0.08 | 0.02 | 0.446 | F 88% |
| 157 | 20.36 to 20.51 | −0.02 | 0.05 | 0.439 | F 80% |
| 158 | 20.54 to 20.61 | 0.04 | 0.02 | 0.435 | F 88% |
| 159 | 20.83 to 20.96 | 0.18 | 0.02 | 0.425 | F 76% |
| 160 | 21.16 to 21.26 | 0.09 | 0.02 | 0.415 | F 82% |
| 161 | 21.40 to 21.52 | 0.12 | 0.01 | 0.406 | F 80% |
| 162 | 21.49 to 21.69 | 0.13 | 0.03 | 0.402 | F 80% |
| 163 | 21.65 to 21.86 | 0.16 | 0.02 | 0.397 | F 83% |
| 164 | 21.89 to 22.09 | 0.11 | 0.01 | 0.391 | F 80% |
| 165 | 22.07 to 22.27 | 0.10 | 0.00 | 0.385 | F 79% |
| 166 | 22.59 to 22.69 | 0.19 | 0.01 | 0.371 | F 82% |
| 167 | 22.74 to 22.88 | 0.05 | 0.01 | 0.365 | F 83% |
| 168 | 24.50 to 24.55 | 0.05 | 0.00 | 0.317 | F 72% |

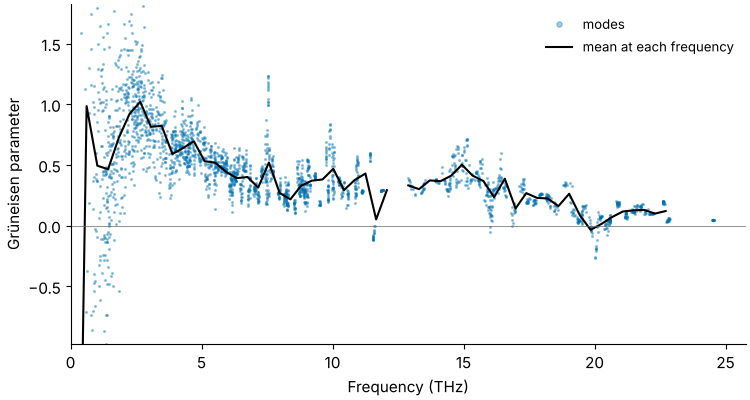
The volume Grüneisen parameters of 2,500 modes of S97 picked at random from the mesh, of which 37 lie outside the plot. A positive one softens as the crystal swells. Modes with a negative one hold 4.3% of the heat capacity at 300 K.

#### Expansion to first order

Warming at a fixed cell builds up a thermal pressure, positive in compression, whose slope with temperature is Σ c·γᵢ/V over the modes, where c is a mode's heat capacity. Letting the cell yield turns that into α = S·Σ c·γ/V. At 300 K, Cv = 2.4585 k per atom and V = 14.571 Å³ per atom, so Cv/V = 2.3295 MPa/K.

| Direction | γ, weighted by heat capacity | Thermal pressure's slope (MPa/K) | α (10⁻⁶/K) |
| --- | --- | --- | --- |
| xx | 0.630 | 1.467 | 45.74 |
| yy | 0.550 | 1.281 | 39.43 |
| zz | 0.315 | 0.734 | −14.74 |
| yz | −0.172 | −0.401 | −63.84 |
| xz | 0.220 | 0.512 | 28.67 |
| xy | 0.022 | 0.052 | −21.60 |

The first three add up to a volume coefficient of 70.4×10⁻⁶/K, and the shears are engineering strains. The tensor's principal values are −30.5, 34.3, 66.6×10⁻⁶/K. Zero-point motion alone swells the static cell by 0.95% in volume. The heat capacity at constant pressure adds T·V·α·C·α, which is 0.0462 k per atom at 300 K.

| T (K) | γ = αBV/Cv | α along a (10⁻⁶/K) | along b | along c | α volume | Volume over the static one (%) | Cp (J/(K mol of atoms)) |
| --- | --- | --- | --- | --- | --- | --- | --- |
| 30 | 1.162 | 17.02 | 22.81 | −15.50 | 21.03 | 0.980 | 3.080 |
| 40 | 1.059 | 21.62 | 25.88 | −16.03 | 27.81 | 1.005 | 4.472 |
| 50 | 0.985 | 25.29 | 28.06 | −15.94 | 33.52 | 1.035 | 5.799 |
| 75 | 0.858 | 31.80 | 31.30 | −14.76 | 44.09 | 1.133 | 8.778 |
| 100 | 0.778 | 36.03 | 32.91 | −13.28 | 51.20 | 1.253 | 11.244 |
| 125 | 0.726 | 38.91 | 33.84 | −11.90 | 56.24 | 1.388 | 13.268 |
| 150 | 0.688 | 40.91 | 34.46 | −10.71 | 59.99 | 1.533 | 14.953 |
| 200 | 0.637 | 43.42 | 35.32 | −8.88 | 65.10 | 1.847 | 17.571 |
| 250 | 0.605 | 44.85 | 35.88 | −7.64 | 68.31 | 2.181 | 19.455 |
| 300 | 0.584 | 45.73 | 36.27 | −6.79 | 70.43 | 2.528 | 20.825 |
| 350 | 0.570 | 46.32 | 36.55 | −6.19 | 71.87 | 2.884 | 21.836 |
| 400 | 0.560 | 46.72 | 36.75 | −5.77 | 72.90 | 3.246 | 22.599 |
| 450 | 0.553 | 47.01 | 36.90 | −5.45 | 73.64 | 3.613 | 23.188 |

Under 30 K the mesh is too coarse for the few modes that count. By 500 K the strain from warming has passed 1.7% in the mean or 3% in one direction, and a theory of first order gives no value.

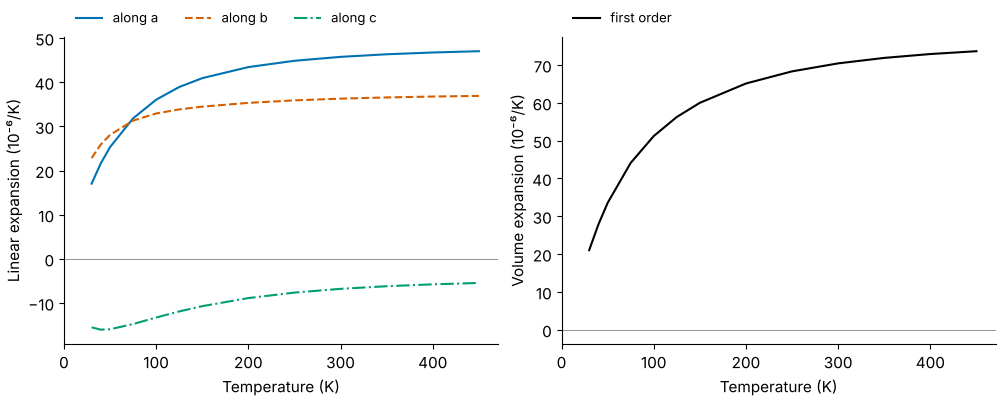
The coefficients of thermal expansion of S97, along the conventional cell's axes to first order (left) and of its volume (right). The first-order curves end before the strain from warming passes 1.7% in the mean or 3% in one direction.

#### The quasi-harmonic approximation over volume

At each of these volumes the cell's shape and the atoms were relaxed in the static potential, and the phonons were calculated again. Energies are in meV per atom, the static one being measured from the static minimum.

| Change (%) | Volume (Å³/atom) | Static energy | Static pressure (GPa) | Lowest mode (THz) | Mean (THz) | Phonons' free energy at 0 K | 300 K | 600 K | 900 K | In the fit |
| --- | --- | --- | --- | --- | --- | --- | --- | --- | --- | --- |
| −3.5 | 14.061 | 1.23 | 0.815 | 0.34i | 8.827 | 54.76 | 11.28 | −98.50 | −245.98 | no |
| −2.0 | 14.280 | 0.38 | 0.433 | 0.31i | 8.782 | 54.48 | 10.68 | −99.65 | −247.71 | no |
| −1.0 | 14.425 | 0.09 | 0.205 | 0.22i | 8.752 | 54.29 | 10.19 | −100.58 | −249.11 | no |
| 0.0 | 14.571 | 0.00 | 0.000 | 0.11i | 8.726 | 54.13 | 9.84 | −101.24 | −250.09 | no |
| 1.0 | 14.717 | 0.08 | −0.177 | 0.16i | 8.699 | 53.97 | 9.35 | −102.17 | −251.46 | no |
| 2.0 | 14.862 | 0.31 | −0.317 | 0.29i | 8.675 | 53.81 | 9.03 | −102.67 | −252.13 | no |
| 3.5 | 15.081 | 0.85 | −0.462 | 0.24i | 8.647 | 53.64 | 8.48 | −103.74 | −253.74 | no |
| 5.0 | 15.299 | 1.58 | −0.612 | 0.26i | 8.617 | 53.46 | 8.04 | −104.51 | −254.82 | no |
| 7.0 | 15.591 | 2.86 | −0.796 | 0.28i | 8.581 | 53.23 | 7.22 | −106.14 | −257.31 | no |
| 9.5 | 15.955 | 4.93 | −1.016 | 0.28i | 8.538 | 52.97 | 6.48 | −107.55 | −259.39 | no |

Modes that are imaginary or under 0.1 THz are left out of the sums, and take their entropy with them. So the fit uses the longest run of volumes round the static one in which a real lowest mode keeps a third of its frequency, the share that is left out changes by under 0.05%, the cell relaxed, and the results lie on smooth curves.

Fewer than five volumes remain, or the least free energy lies outside them even at 0 K, so this route gives no value.

#### Error bars

The first-order calculation was repeated with a supercell of 224 atoms, a mesh of 6×6×4 and strains of ±1.0%. Its lowest mode is 0.51i THz. At 300 K the two runs give the following.

| Run | α along a (10⁻⁶/K) | along b | along c | α volume | γ = αBV/Cv | Static B (GPa) | Cp (J/(K mol of atoms)) | Entropy (J/(K mol of atoms)) |
| --- | --- | --- | --- | --- | --- | --- | --- | --- |
| Main | 45.73 | 36.27 | −6.79 | 70.43 | 0.58 | 19.32 | 20.83 | 27.32 |
| Repeated | 45.91 | 26.18 | 4.44 | 71.86 | 0.59 | 19.15 | 20.68 | 27.11 |

| Value | Source | Arithmetic | Change |
| --- | --- | --- | --- |
| Volume expansion, first order (10⁻⁶/K) | supercell, mesh and strain | 71.86 − 70.43 | 1.43 |
| Grüneisen parameter, αBV/Cv | supercell, mesh and strain | 0.59 − 0.58 | 0.01 |
| Cp (J/(K mol of atoms)) | supercell, mesh and strain | 20.68 − 20.83 | −0.15 |
| Cp (J/(K mol of atoms)) | the expansion's bar | 2 × 1.43/131.43 × 0.38, which is Cp − Cv; 131.43 is the sum of the principal expansions without their signs | 0.01 |
| Vibrational entropy (J/(K mol of atoms)) | supercell, mesh and strain | 27.11 − 27.32 | −0.21 |
| Static bulk modulus (GPa) | supercell, mesh and strain | 19.15 − 19.32 | −0.17 |

A value's bar is the root of the sum of the squares of its changes, and at least one in the last place that is printed.

### The polymorph's values

| At 300 K | Value | Error bar | The bar covers |
| --- | --- | --- | --- |
| Volume expansion, first order (10⁻⁶/K) | 70.4 | ±1.4 | supercell, mesh and strain |
| Grüneisen parameter, αBV/Cv | 0.58 | ±0.01 | supercell, mesh and strain |
| Cp (J/(K mol of atoms)) | 20.83 | ±0.15 | supercell, mesh and strain; the expansion's bar |
| Vibrational entropy (J/(K mol of atoms)) | 27.32 | ±0.21 | supercell, mesh and strain |
| Static bulk modulus (GPa) | 19.3 | ±0.2 | supercell, mesh and strain |
| Cp (J/(g K)) | 0.451 | ±0.003 | supercell, mesh and strain; the expansion's bar |
| Debye temperature of the hot limit, from the mean square frequency (K) | 668 | not calculated | nothing |

The linear expansion of S97 at 300 K, to first order and in 10⁻⁶/K, is:

| Run | Along a | Along b | Along c | Least principal value | Middle | Greatest |
| --- | --- | --- | --- | --- | --- | --- |
| Main | 45.7 | 36.3 | −6.8 | −30.5 | 34.3 | 66.6 |
| Repeated with other settings | 45.9 | 26.2 | 4.4 | −13.3 | 29.6 | 55.6 |

As a test, six supercells were drawn from the harmonic phonons' own distribution of displacements, with zero-point motion. This is the rms force that the harmonic constants miss in them, as a share of the whole, at the first of 100, 300 and 600 K where it passes 40%. A large share need not shift an element's mean frequency much.

| T (K) | All atoms of S97 | F | Ge | Ru | Hg | Pb |
| --- | --- | --- | --- | --- | --- | --- |
| 300 | 39% | 43% | 34% | 28% | 51% | 38% |
| 600 | 53% | 57% | 45% | 42% | 67% | 45% |

No bar covers anharmonicity beyond the quasi-harmonic level or the functional's error. For S97 the route over volume gave too little to compare with, so the expansion's bar lacks the two theories' difference, which may be its largest part. For these phonons DFT's structure of S97 was relaxed afresh in the learned potential, which changed it by 3.2% in volume and up to 0.61 Å in an atom's place. The phonons are those of the result, which can differ from the search's structure too. With the force constants interpolated between the supercell's own wave vectors, S97 has imaginary modes down to 0.19i THz, which are left out of any sum that meets them. At q = (0, 1/5, 0) in the conventional cell's reciprocal axes, interpolation gives 0.19i THz, and a supercell that holds that wave vector gives 0.30 THz. So that mode is an artefact of the interpolation. The potential has no spins, so magnetic order, its heat capacity and its coupling to the lattice are left out. In S97 53% of the rms force at 600 K isn't harmonic, so its values at that temperature and above are rough. For Hg in S97 51% of the rms force isn't harmonic at 300 K, so that element's motion is rough from there. No separate long-range electric term is added to the phonons, so the splitting of longitudinal from transverse optical modes is missing at Γ and rough near it. Values above room temperature assume that the phase survives.

## Inelastic neutron scattering of polymorph S97

The phonons here are calculated in the learned interatomic potential that was used for the structure search.

A neutron that creates a phonon loses that phonon's energy, so the scattering at each momentum transfer Q maps the spectrum. For one mode of angular frequency ω and eigenvector e, the strength is |Σ b·exp(−Q·U·Q/2)·(Q·e)/√m|²·(n + 1)·ħ/(2ω). Σ runs over the primitive cell's N atoms, b is the natural element's coherent scattering length in pymatgen's table, U the atom's mean square displacement, m its mass and n the mode's occupation. The dynamical matrix is taken at Q with the atoms' positions in its phases, so e already holds the phase factor through which the atoms interfere. S(Q, E) is the sum of the strengths in an energy bin, averaged over the directions of Q, and divided by N and by the bin's width. Modes under 0.1 THz are left out.

### Polymorph S97

The phonons are the learned potential's, from a supercell of 448 atoms. In each of 40 shells of Q, 0.25 1/Å thick, 100 vectors were drawn at random. The table gives S(Q, E) in thousandths of fm² per meV and atom, averaged over ranges of Q in 1/Å. Empty rows are skipped. Below the optical modes the scattering comes from few of the vectors, and is the least sure. Warming fills the low modes, but its thermal factor also weakens every one-phonon line, so the warm spectrum can lie under the cold one at high energies.

| Energy (meV) | 20 K, Q 0 to 2 | 20 K, Q 2 to 4 | 20 K, Q 4 to 6 | 20 K, Q 6 to 8 | 20 K, Q 8 to 10 | 300 K, Q 2 to 10 |
| --- | --- | --- | --- | --- | --- | --- |
| 0.0 to 2.6 | 8.2 | 88.6 | 203.8 | 325.4 | 422.5 | 871.2 |
| 2.6 to 5.3 | 7.7 | 85.7 | 207.9 | 362.0 | 478.2 | 572.8 |
| 5.3 to 7.9 | 6.0 | 68.8 | 171.5 | 291.1 | 404.3 | 322.2 |
| 7.9 to 10.6 | 5.6 | 63.5 | 157.6 | 254.3 | 349.4 | 211.8 |
| 10.6 to 13.2 | 3.7 | 41.8 | 102.2 | 170.6 | 231.4 | 114.1 |
| 13.2 to 15.8 | 2.7 | 29.6 | 74.1 | 121.2 | 164.3 | 69.0 |
| 15.8 to 18.5 | 3.1 | 32.0 | 78.8 | 134.4 | 175.0 | 66.6 |
| 18.5 to 21.1 | 2.8 | 25.2 | 62.8 | 104.7 | 138.5 | 46.8 |
| 21.1 to 23.8 | 2.2 | 19.5 | 48.7 | 81.4 | 108.3 | 35.2 |
| 23.8 to 26.4 | 2.9 | 21.4 | 52.2 | 89.8 | 123.2 | 34.4 |
| 26.4 to 29.0 | 2.4 | 16.0 | 38.6 | 65.8 | 89.9 | 22.2 |
| 29.0 to 31.7 | 2.8 | 15.3 | 36.9 | 64.0 | 87.8 | 21.7 |
| 31.7 to 34.3 | 2.6 | 12.4 | 30.4 | 54.9 | 73.2 | 16.0 |
| 34.3 to 37.0 | 2.1 | 11.7 | 29.2 | 51.2 | 66.3 | 15.4 |
| 37.0 to 39.6 | 1.9 | 8.8 | 21.9 | 37.4 | 51.7 | 11.8 |
| 39.6 to 42.2 | 1.6 | 7.4 | 18.8 | 34.2 | 46.4 | 10.0 |
| 42.2 to 44.9 | 0.7 | 4.1 | 10.5 | 18.7 | 25.4 | 6.1 |
| 44.9 to 47.5 | 1.0 | 4.9 | 13.6 | 24.8 | 35.1 | 8.2 |
| 47.5 to 50.2 | 0.5 | 2.5 | 6.6 | 12.2 | 16.8 | 4.1 |
| 52.8 to 55.4 | 0.1 | 1.5 | 3.8 | 6.5 | 8.2 | 2.3 |
| 55.4 to 58.1 | 0.2 | 2.0 | 5.3 | 8.7 | 12.8 | 3.1 |
| 58.1 to 60.7 | 0.4 | 3.5 | 9.2 | 15.3 | 23.0 | 5.4 |
| 60.7 to 63.4 | 0.5 | 3.9 | 10.2 | 16.7 | 24.0 | 5.6 |
| 63.4 to 66.0 | 0.6 | 3.6 | 8.8 | 15.2 | 23.1 | 5.3 |
| 66.0 to 68.6 | 0.7 | 4.4 | 11.8 | 19.0 | 29.0 | 6.6 |
| 68.6 to 71.3 | 0.3 | 1.7 | 4.8 | 7.2 | 10.5 | 2.5 |
| 71.3 to 73.9 | 0.6 | 2.5 | 6.3 | 10.7 | 16.6 | 3.5 |
| 73.9 to 76.6 | 0.6 | 2.2 | 5.5 | 9.8 | 13.9 | 3.0 |
| 76.6 to 79.2 | 0.4 | 1.7 | 4.3 | 7.0 | 11.2 | 2.1 |
| 79.2 to 81.8 | 0.6 | 2.5 | 6.2 | 10.5 | 16.3 | 3.1 |
| 81.8 to 84.5 | 0.5 | 2.2 | 5.5 | 9.9 | 14.9 | 2.8 |
| 84.5 to 87.1 | 0.4 | 1.8 | 4.6 | 8.0 | 13.3 | 2.4 |
| 87.1 to 89.8 | 0.4 | 2.3 | 5.5 | 9.6 | 13.9 | 2.6 |
| 89.8 to 92.4 | 0.4 | 2.0 | 4.6 | 8.2 | 11.8 | 2.1 |
| 92.4 to 95.0 | 0.3 | 1.4 | 3.2 | 5.9 | 8.4 | 1.6 |
| 100.3 to 103.0 | 0.1 | 0.8 | 1.3 | 2.9 | 3.4 | 0.7 |

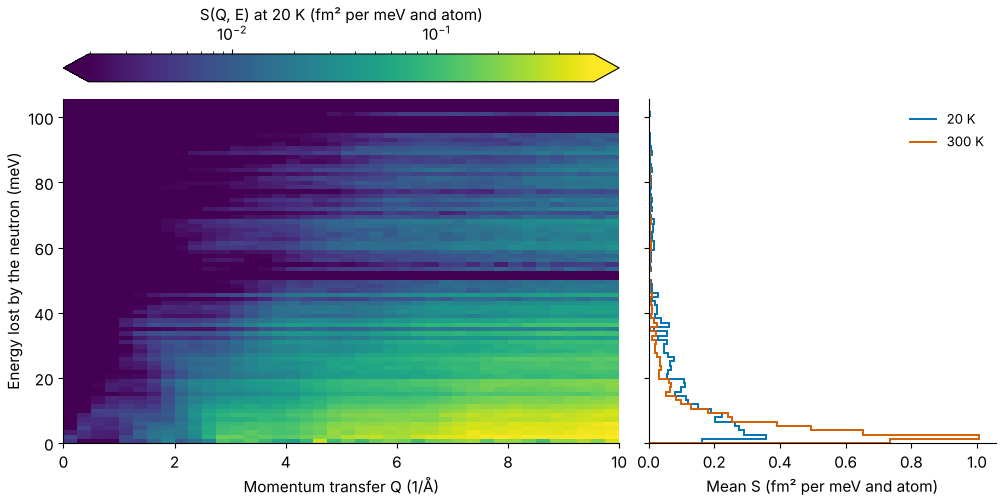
The coherent one-phonon scattering by a powder of S97 at 20 K (left, on a logarithmic scale), and its mean over Q from 2 to 10 1/Å at two temperatures (right). The speckle comes from sampling 100 vectors in each shell of Q.

These are the peaks of the mean spectrum at 20 K. A peak is a bin, 1.32 meV wide, that stands over three combined standard errors above the dip between it and any higher one. The search starts after the first bin that lies wholly above 0.1 THz, and at most the ten highest are listed. The spectrum is highest at 2.0 meV, with S = 0.3588 ±0.0059, but that bin doesn't pass this test, so the table omits it.

| Energy (meV) | THz | S (fm² per meV and atom) | Standard error of S over ten batches of directions |
| --- | --- | --- | --- |
| 8.6 | 2.07 | 0.2225 | ±0.0027 |
| 17.8 | 4.31 | 0.1110 | ±0.0013 |
| 25.7 | 6.22 | 0.0767 | ±0.0007 |
| 31.0 | 7.50 | 0.0549 | ±0.0006 |
| 33.7 | 8.14 | 0.0571 | ±0.0005 |
| 36.3 | 8.78 | 0.0632 | ±0.0006 |
| 40.3 | 9.74 | 0.0267 | ±0.0003 |
| 45.5 | 11.01 | 0.0291 | ±0.0004 |
| 60.1 | 14.52 | 0.0165 | ±0.0002 |
| 68.0 | 16.44 | 0.0176 | ±0.0002 |

### Limits

As a test, six supercells were drawn from the harmonic phonons' own distribution of displacements, with zero-point motion. This is the rms force that the harmonic constants miss in them, as a share of the whole, at the first of 100, 300 and 600 K where it passes 40%. A large share need not shift an element's mean frequency much.

| T (K) | All atoms of S97 | F | Ge | Ru | Hg | Pb |
| --- | --- | --- | --- | --- | --- | --- |
| 300 | 39% | 43% | 34% | 28% | 51% | 38% |
| 600 | 53% | 57% | 45% | 42% | 67% | 45% |

The bars cover the sampling alone. Incoherent scattering, absorption, scattering by several phonons and the modes' widths are left out, as is which Q and E an instrument can reach. For these phonons DFT's structure of S97 was relaxed afresh in the learned potential, which changed it by 3.2% in volume and up to 0.61 Å in an atom's place. The phonons are those of the result, which can differ from the search's structure too. With the force constants interpolated between the supercell's own wave vectors, S97 has imaginary modes down to 0.19i THz, which are left out of any sum that meets them. At q = (0, 1/5, 0) in the conventional cell's reciprocal axes, interpolation gives 0.19i THz, and a supercell that holds that wave vector gives 0.30 THz. So that mode is an artefact of the interpolation. In S97 53% of the rms force at 600 K isn't harmonic, so its values at that temperature and above are rough. For Hg in S97 51% of the rms force isn't harmonic at 300 K, so that element's motion is rough from there. No separate long-range electric term is added to the phonons, so the splitting of longitudinal from transverse optical modes is missing at Γ and rough near it. Neutrons are strongly absorbed by natural Hg, and that absorption is left out. The potential has no spins, and magnetic scattering is left out.

## Local structure and the atoms' vibrations of polymorph S97

The phonons here are calculated in the learned interatomic potential that was used for the structure search.

Total scattering and X-ray absorption fine structure see distances between atoms, blurred by vibration. Neighbours tend to move together, so the blur is less than their separate motions would give. For two atoms joined by the unit vector d, the mean square relative displacement is σ² = d·U₁·d + d·U₂·d − 2⟨(d·u₁)(d·u₂)⟩, where U is an atom's own mean square displacement and the last term is summed over all the phonons with their phases.

### Polymorph S97

The phonons are the learned potential's, from a supercell of 448 atoms and a mesh of 8×8×4 wave vectors. Distances are those of its static structure, with no thermal expansion.

#### Near contacts

Each row is a set of contacts that symmetry makes equal, in the first shell of its two elements. Two elements are listed if their shortest distance is within 1.25 times the larger of their nearest-neighbour distances. A shell ends at the widest gap in their distances that begins within 1.35 times the shortest. σ² is in Å². The last column is the share of the two atoms' separate motion at 300 K that their moving together removes.

| Pair | Length (Å) | In the primitive cell | σ² at 20 K | σ² at 100 K | σ² at 200 K | σ² at 300 K | σ² at 450 K | σ² at 600 K | Correlation |
| --- | --- | --- | --- | --- | --- | --- | --- | --- | --- |
| Ge–F | 1.678 | 1 | 0.0014 | 0.0014 | 0.0015 | 0.0015 | 0.0017 | 0.0020 | 96% |
| Ge–F | 1.682 | 1 | 0.0014 | 0.0014 | 0.0015 | 0.0015 | 0.0017 | 0.0020 | 97% |
| Ge–F | 1.711 | 1 | 0.0016 | 0.0016 | 0.0016 | 0.0017 | 0.0020 | 0.0023 | 96% |
| Ge–F | 1.729 | 1 | 0.0017 | 0.0018 | 0.0018 | 0.0020 | 0.0024 | 0.0029 | 95% |
| Ge–F | 1.744 | 1 | 0.0018 | 0.0018 | 0.0019 | 0.0021 | 0.0026 | 0.0032 | 94% |
| Ge–F | 1.748 | 1 | 0.0018 | 0.0018 | 0.0019 | 0.0020 | 0.0025 | 0.0030 | 94% |
| Ge–F | 1.758 | 1 | 0.0018 | 0.0018 | 0.0019 | 0.0021 | 0.0026 | 0.0032 | 94% |
| Ge–F | 1.763 | 1 | 0.0019 | 0.0019 | 0.0020 | 0.0022 | 0.0026 | 0.0032 | 96% |
| Ge–F | 1.770 | 1 | 0.0019 | 0.0019 | 0.0021 | 0.0023 | 0.0028 | 0.0034 | 95% |
| Ge–F | 1.773 | 1 | 0.0019 | 0.0019 | 0.0020 | 0.0023 | 0.0028 | 0.0034 | 95% |
| Ge–F | 1.797 | 1 | 0.0021 | 0.0021 | 0.0023 | 0.0027 | 0.0033 | 0.0041 | 92% |
| Ge–F | 1.803 | 1 | 0.0021 | 0.0022 | 0.0023 | 0.0027 | 0.0034 | 0.0042 | 93% |
| Ge–F | 1.835 | 1 | 0.0023 | 0.0023 | 0.0026 | 0.0030 | 0.0039 | 0.0048 | 90% |
| Ge–F | 1.841 | 1 | 0.0023 | 0.0024 | 0.0027 | 0.0032 | 0.0042 | 0.0052 | 88% |
| Ge–F | 1.865 | 1 | 0.0025 | 0.0026 | 0.0030 | 0.0036 | 0.0048 | 0.0060 | 87% |
| Ge–F | 1.880 | 1 | 0.0025 | 0.0027 | 0.0031 | 0.0038 | 0.0050 | 0.0063 | 88% |
| Ge–F | 1.910 | 1 | 0.0029 | 0.0032 | 0.0040 | 0.0050 | 0.0069 | 0.0089 | 89% |
| Ru–F | 1.791 | 1 | 0.0014 | 0.0014 | 0.0014 | 0.0015 | 0.0017 | 0.0020 | 95% |
| Ru–F | 1.801 | 1 | 0.0015 | 0.0015 | 0.0015 | 0.0016 | 0.0018 | 0.0021 | 97% |
| Ru–F | 1.806 | 1 | 0.0015 | 0.0015 | 0.0015 | 0.0016 | 0.0019 | 0.0022 | 96% |
| Ru–F | 1.808 | 1 | 0.0015 | 0.0015 | 0.0015 | 0.0016 | 0.0019 | 0.0022 | 95% |
| Ru–F | 1.813 | 1 | 0.0015 | 0.0015 | 0.0015 | 0.0016 | 0.0019 | 0.0022 | 96% |
| Ru–F | 1.814 | 1 | 0.0015 | 0.0015 | 0.0015 | 0.0016 | 0.0019 | 0.0022 | 96% |
| Ru–F | 1.832 | 1 | 0.0016 | 0.0016 | 0.0016 | 0.0018 | 0.0021 | 0.0025 | 95% |
| Ru–F | 1.839 | 1 | 0.0016 | 0.0016 | 0.0017 | 0.0019 | 0.0023 | 0.0027 | 97% |
| Ru–F | 1.877 | 1 | 0.0018 | 0.0018 | 0.0019 | 0.0020 | 0.0025 | 0.0030 | 97% |
| Ru–F | 1.895 | 1 | 0.0018 | 0.0019 | 0.0019 | 0.0022 | 0.0026 | 0.0032 | 95% |
| Ru–F | 1.896 | 1 | 0.0018 | 0.0019 | 0.0020 | 0.0022 | 0.0027 | 0.0033 | 94% |
| Ru–F | 1.925 | 1 | 0.0020 | 0.0020 | 0.0022 | 0.0024 | 0.0031 | 0.0038 | 93% |
| Ru–F | 1.932 | 1 | 0.0020 | 0.0020 | 0.0022 | 0.0025 | 0.0031 | 0.0039 | 91% |
| Ru–F | 1.941 | 1 | 0.0020 | 0.0021 | 0.0022 | 0.0025 | 0.0032 | 0.0040 | 93% |
| Ru–F | 1.946 | 1 | 0.0020 | 0.0021 | 0.0022 | 0.0026 | 0.0033 | 0.0040 | 90% |
| Ru–F | 1.953 | 1 | 0.0020 | 0.0021 | 0.0022 | 0.0025 | 0.0032 | 0.0040 | 94% |
| Ru–F | 1.973 | 1 | 0.0021 | 0.0021 | 0.0024 | 0.0027 | 0.0035 | 0.0044 | 90% |
| Ru–F | 2.019 | 1 | 0.0023 | 0.0023 | 0.0026 | 0.0032 | 0.0041 | 0.0052 | 92% |
| Hg–F | 2.220 | 1 | 0.0029 | 0.0034 | 0.0047 | 0.0063 | 0.0089 | 0.0116 | 79% |
| Hg–F | 2.268 | 1 | 0.0030 | 0.0038 | 0.0055 | 0.0074 | 0.0106 | 0.0138 | 78% |
| Hg–F | 2.275 | 1 | 0.0035 | 0.0041 | 0.0058 | 0.0079 | 0.0112 | 0.0147 | 80% |
| Hg–F | 2.295 | 1 | 0.0036 | 0.0049 | 0.0074 | 0.0103 | 0.0149 | 0.0195 | 76% |
| Hg–F | 2.302 | 1 | 0.0031 | 0.0043 | 0.0065 | 0.0091 | 0.0130 | 0.0171 | 87% |
| Hg–F | 2.303 | 1 | 0.0033 | 0.0044 | 0.0065 | 0.0090 | 0.0129 | 0.0168 | 66% |
| Hg–F | 2.316 | 1 | 0.0041 | 0.0054 | 0.0083 | 0.0116 | 0.0169 | 0.0222 | 78% |
| Hg–F | 2.350 | 1 | 0.0032 | 0.0046 | 0.0071 | 0.0100 | 0.0144 | 0.0189 | 74% |
| Hg–F | 2.352 | 1 | 0.0040 | 0.0054 | 0.0084 | 0.0118 | 0.0171 | 0.0226 | 64% |
| Hg–F | 2.374 | 1 | 0.0040 | 0.0058 | 0.0092 | 0.0129 | 0.0188 | 0.0248 | 69% |
| Hg–F | 2.383 | 1 | 0.0037 | 0.0054 | 0.0087 | 0.0122 | 0.0178 | 0.0234 | 71% |
| Hg–F | 2.386 | 1 | 0.0041 | 0.0068 | 0.0113 | 0.0161 | 0.0236 | 0.0312 | 68% |
| Hg–F | 2.493 | 1 | 0.0063 | 0.0111 | 0.0194 | 0.0282 | 0.0417 | 0.0553 | 49% |
| Hg–F | 2.577 | 1 | 0.0074 | 0.0207 | 0.0392 | 0.0580 | 0.0864 | 0.1148 | 0% |
| Hg–F | 2.942 | 1 | 0.0075 | 0.0234 | 0.0449 | 0.0666 | 0.0993 | 0.1322 | −18% |
| Hg–F | 2.975 | 1 | 0.0103 | 0.0253 | 0.0475 | 0.0704 | 0.1049 | 0.1396 | 1% |
| Pb–F | 1.931 | 1 | 0.0016 | 0.0016 | 0.0016 | 0.0017 | 0.0021 | 0.0025 | 95% |
| Pb–F | 1.953 | 1 | 0.0017 | 0.0017 | 0.0017 | 0.0019 | 0.0024 | 0.0029 | 94% |
| Pb–F | 1.991 | 1 | 0.0019 | 0.0020 | 0.0022 | 0.0025 | 0.0033 | 0.0041 | 94% |
| Pb–F | 1.992 | 1 | 0.0018 | 0.0018 | 0.0019 | 0.0022 | 0.0027 | 0.0034 | 91% |
| Pb–F | 2.007 | 1 | 0.0019 | 0.0019 | 0.0020 | 0.0023 | 0.0029 | 0.0036 | 94% |
| Pb–F | 2.017 | 1 | 0.0019 | 0.0019 | 0.0021 | 0.0024 | 0.0030 | 0.0038 | 93% |
| Pb–F | 2.019 | 1 | 0.0019 | 0.0020 | 0.0022 | 0.0025 | 0.0032 | 0.0039 | 93% |
| Pb–F | 2.022 | 1 | 0.0020 | 0.0020 | 0.0022 | 0.0025 | 0.0033 | 0.0041 | 89% |
| Pb–F | 2.029 | 1 | 0.0020 | 0.0020 | 0.0022 | 0.0025 | 0.0032 | 0.0040 | 90% |
| Pb–F | 2.030 | 1 | 0.0020 | 0.0020 | 0.0022 | 0.0026 | 0.0033 | 0.0041 | 93% |
| Pb–F | 2.046 | 1 | 0.0020 | 0.0021 | 0.0023 | 0.0027 | 0.0034 | 0.0043 | 91% |
| Pb–F | 2.114 | 1 | 0.0023 | 0.0025 | 0.0031 | 0.0038 | 0.0052 | 0.0066 | 88% |
| Pb–F | 2.141 | 1 | 0.0024 | 0.0027 | 0.0033 | 0.0042 | 0.0058 | 0.0074 | 87% |
| Pb–F | 2.162 | 1 | 0.0026 | 0.0028 | 0.0035 | 0.0044 | 0.0061 | 0.0078 | 83% |
| Pb–F | 2.191 | 1 | 0.0025 | 0.0030 | 0.0041 | 0.0054 | 0.0075 | 0.0097 | 80% |
| Pb–F | 2.196 | 1 | 0.0027 | 0.0031 | 0.0041 | 0.0053 | 0.0074 | 0.0095 | 85% |
| Pb–F | 2.196 | 1 | 0.0026 | 0.0031 | 0.0042 | 0.0055 | 0.0078 | 0.0101 | 75% |
| Pb–F | 2.201 | 1 | 0.0028 | 0.0030 | 0.0038 | 0.0050 | 0.0068 | 0.0088 | 85% |
| Pb–F | 2.383 | 1 | 0.0035 | 0.0046 | 0.0070 | 0.0097 | 0.0139 | 0.0183 | 82% |
| Pb–F | 2.419 | 1 | 0.0036 | 0.0050 | 0.0078 | 0.0108 | 0.0157 | 0.0206 | 72% |
| Pb–F | 2.471 | 1 | 0.0035 | 0.0049 | 0.0077 | 0.0108 | 0.0156 | 0.0206 | 64% |
| Pb–F | 2.515 | 1 | 0.0039 | 0.0062 | 0.0102 | 0.0145 | 0.0212 | 0.0280 | 74% |
| Pb–F | 2.517 | 1 | 0.0045 | 0.0092 | 0.0164 | 0.0238 | 0.0351 | 0.0466 | 38% |
| Pb–F | 2.557 | 1 | 0.0045 | 0.0065 | 0.0106 | 0.0150 | 0.0220 | 0.0290 | 73% |
| Pb–F | 2.567 | 1 | 0.0045 | 0.0076 | 0.0128 | 0.0183 | 0.0269 | 0.0356 | 57% |
| Pb–F | 2.580 | 1 | 0.0044 | 0.0073 | 0.0123 | 0.0177 | 0.0260 | 0.0344 | 57% |

Where a shell is narrow, a measurement sees its thermal σ² and the static variance of its lengths added together. By kind, and split at any gap of over 0.2 Å, these are:

| Pair | Contacts in the primitive cell | Mean length (Å) | Static variance (Å²) | Thermal σ² at 20 K (Å²) | At 300 K | Range of lengths (Å) | Range of σ² at 300 K |
| --- | --- | --- | --- | --- | --- | --- | --- |
| Ge–F | 17 | 1.782 | 0.0043 | 0.0020 | 0.0026 | 1.678 to 1.910 | 0.0015 to 0.0050 |
| Ru–F | 18 | 1.881 | 0.0047 | 0.0018 | 0.0021 | 1.791 to 2.019 | 0.0015 to 0.0032 |
| Hg–F from 2.22 Å | 14 | 2.350 | 0.0081 | 0.0040 | 0.0151 | 2.220 to 2.577 | 0.0063 to 0.0580 |
| Hg–F from 2.94 Å | 2 | 2.958 | 0.0003 | 0.0089 | 0.0685 | 2.942 to 2.975 | 0.0666 to 0.0704 |
| Pb–F | 26 | 2.202 | 0.0466 | 0.0027 | 0.0069 | 1.931 to 2.580 | 0.0017 to 0.0238 |

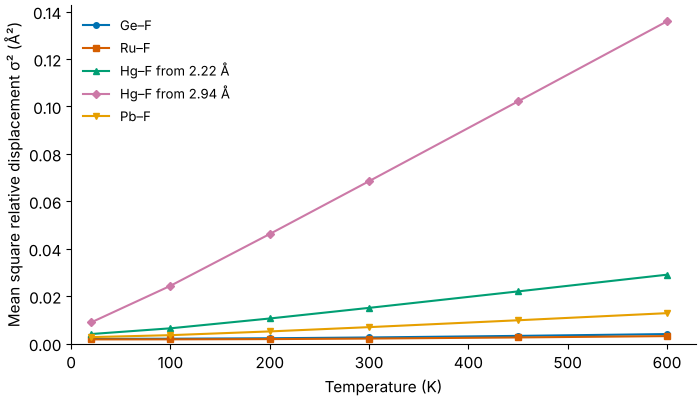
The mean σ² of each kind of near contact in S97. A stiff bond has a small value that rises slowly.

#### Pair distribution

Every pair within 13.5 Å adds a Gaussian of variance σ² at its distance. With ρᵢⱼ(r) the pairs of two elements per Å and per atom, each counted from both of its atoms, ρ the atoms per Å³ and w an element's weight, G(r) = Σ wᵢ·wⱼ·ρᵢⱼ(r)/(⟨w⟩²·r) − 4πr·ρ. Here ρ = 1/14.571. For X-rays w is taken as the atomic number, and for neutrons it is the natural element's scattering length in pymatgen's table. At 300 K, in 1/Å²:

| r (Å) | X-rays | neutrons |
| --- | --- | --- |
| 1.20 | −1.03 | −1.03 |
| 1.30 | −1.12 | −1.12 |
| 1.40 | −1.21 | −1.21 |
| 1.50 | −1.29 | −1.29 |
| 1.60 | −1.33 | −1.30 |
| 1.70 | −0.48 | 0.03 |
| 1.80 | 1.04 | 1.59 |
| 1.90 | 0.63 | 0.62 |
| 2.00 | 1.49 | 0.74 |
| 2.10 | −0.15 | −0.58 |
| 2.20 | 0.00 | −0.34 |
| 2.30 | −0.16 | −0.23 |
| 2.40 | −0.35 | 0.17 |
| 2.50 | −0.48 | 1.12 |
| 2.60 | −0.70 | 1.64 |
| 2.70 | −1.10 | 1.19 |
| 2.80 | −1.48 | 0.42 |
| 2.90 | −1.73 | −0.14 |
| 3.00 | −1.91 | −0.59 |
| 3.10 | −2.06 | −0.99 |
| 3.20 | −2.06 | −1.24 |
| 3.30 | −1.84 | −1.31 |
| 3.40 | −1.76 | −1.29 |
| 3.50 | −1.54 | −1.08 |
| 3.60 | −0.92 | −0.87 |
| 3.70 | 0.07 | −0.34 |
| 3.80 | 1.30 | −0.07 |
| 3.90 | 2.03 | 0.15 |
| 4.00 | 2.68 | 0.41 |
| 4.10 | 2.91 | 0.46 |
| 4.20 | 2.58 | 0.38 |
| 4.30 | 2.36 | 0.39 |
| 4.40 | 1.47 | 0.45 |
| 4.50 | 0.40 | 0.53 |
| 4.60 | 0.15 | 0.67 |
| 4.70 | 0.35 | 0.77 |
| 4.80 | 0.46 | 0.74 |
| 4.90 | 0.33 | 0.57 |
| 5.00 | 0.05 | 0.37 |
| 5.10 | −0.28 | 0.19 |
| 5.20 | −0.55 | 0.05 |
| 5.30 | −0.74 | −0.06 |
| 5.40 | −0.85 | −0.15 |
| 5.50 | −0.89 | −0.26 |
| 5.60 | −0.85 | −0.39 |
| 5.70 | −0.69 | −0.48 |
| 5.80 | −0.37 | −0.46 |
| 5.90 | 0.08 | −0.27 |
| 6.00 | 0.50 | 0.00 |
| 6.10 | 0.72 | 0.20 |
| 6.20 | 0.76 | 0.29 |
| 6.30 | 0.61 | 0.22 |
| 6.40 | 0.18 | −0.01 |
| 6.50 | −0.46 | −0.28 |
| 6.60 | −1.00 | −0.44 |
| 6.70 | −1.21 | −0.47 |
| 6.80 | −1.15 | −0.38 |
| 6.90 | −1.09 | −0.23 |
| 7.00 | −1.16 | −0.09 |
| 7.10 | −1.16 | 0.00 |
| 7.20 | −0.95 | 0.08 |
| 7.30 | −0.56 | 0.15 |
| 7.40 | 0.02 | 0.20 |
| 7.50 | 0.76 | 0.29 |
| 7.60 | 1.42 | 0.38 |
| 7.70 | 1.57 | 0.38 |
| 7.80 | 1.09 | 0.24 |
| 7.90 | 0.53 | 0.06 |
| 8.00 | 0.27 | −0.07 |

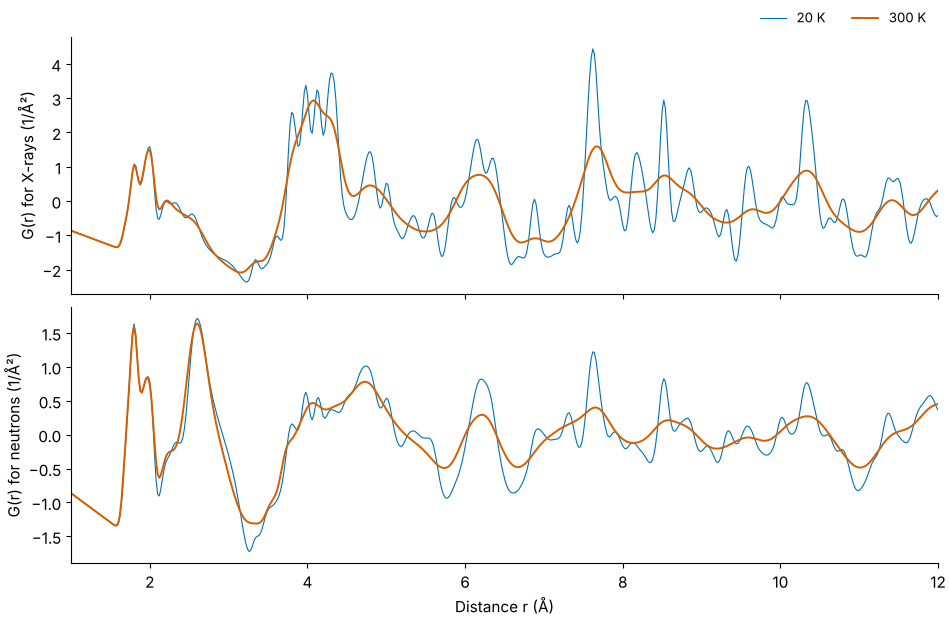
The reduced pair distribution function of S97 at 20 and 300 K, weighted for X-rays and for neutrons. The peaks' widths come from harmonic vibration alone, with no instrument's blur.

#### Kinetic energies and isotopes

An atom's kinetic energy K is half of its share of every mode's energy, and its mean force constant is its mass times its mean square angular frequency. K exceeds the classical 3kT/2 by an amount that, when hot, goes as the force constant over the mass, so among one element's sites the stiffest draws the heavy isotopes most. Modes too soft to count elsewhere are given their classical energy here. For a nominal isotope one unit heavier than the element's mean mass m, whether or not it has one, ln β = (K/kT − 3/2)/(m + 1), to first order in the mass. For the first site below at 300 K that is (48.556/25.852 − 1.5)/(19.00 + 1) = 18.91×10⁻³. Between two phases at equilibrium the difference of their 1000 ln β is the vibrational part of the fractionation, per thousand. In the heaviest elements the nucleus's size matters more.

| Element | Atoms | Nearest neighbour (Å) | K at 20 K (meV) | K at 300 K | K at 600 K | Force constant (N/m) | 1000 ln β at 300 K | At 600 K |
| --- | --- | --- | --- | --- | --- | --- | --- | --- |
| F | 1 | 1.953 | 31.389 | 48.556 | 82.750 | 160 | 18.91 | 5.02 |
| F | 1 | 1.865 | 30.303 | 47.867 | 82.363 | 148 | 17.58 | 4.65 |
| F | 1 | 1.877 | 29.436 | 48.040 | 82.529 | 154 | 17.92 | 4.81 |
| F | 1 | 1.797 | 31.411 | 48.685 | 82.837 | 163 | 19.16 | 5.11 |
| F | 1 | 1.992 | 26.620 | 46.666 | 81.770 | 130 | 15.26 | 4.08 |
| F | 1 | 2.019 | 25.365 | 45.896 | 81.332 | 116 | 13.77 | 3.65 |
| F | 1 | 1.946 | 29.910 | 47.786 | 82.334 | 147 | 17.42 | 4.62 |
| F | 1 | 1.711 | 31.498 | 50.264 | 83.916 | 199 | 22.22 | 6.15 |
| F | 1 | 2.017 | 25.075 | 45.988 | 81.395 | 118 | 13.95 | 3.71 |
| F | 1 | 1.801 | 31.091 | 50.012 | 83.781 | 195 | 21.73 | 6.02 |
| F | 1 | 1.748 | 30.668 | 48.923 | 83.052 | 171 | 19.62 | 5.31 |
| F | 1 | 1.763 | 30.008 | 48.552 | 82.819 | 163 | 18.90 | 5.09 |
| F | 1 | 1.814 | 30.516 | 49.729 | 83.607 | 190 | 21.18 | 5.85 |
| F | 1 | 1.896 | 29.825 | 47.932 | 82.445 | 151 | 17.71 | 4.73 |
| F | 1 | 1.835 | 31.112 | 48.188 | 82.530 | 153 | 18.20 | 4.81 |
| F | 1 | 1.991 | 25.009 | 46.031 | 81.425 | 119 | 14.03 | 3.74 |
| F | 1 | 1.744 | 32.588 | 49.864 | 83.574 | 187 | 21.44 | 5.82 |
| F | 1 | 1.773 | 31.498 | 49.006 | 83.053 | 170 | 19.78 | 5.32 |
| F | 1 | 1.758 | 32.280 | 49.537 | 83.377 | 181 | 20.81 | 5.63 |
| F | 1 | 1.880 | 33.127 | 49.390 | 83.210 | 174 | 20.53 | 5.47 |
| F | 1 | 2.029 | 25.272 | 45.831 | 81.293 | 115 | 13.64 | 3.61 |
| F | 1 | 1.803 | 30.251 | 48.246 | 82.614 | 156 | 18.31 | 4.89 |
| F | 1 | 2.030 | 27.166 | 46.587 | 81.687 | 127 | 15.10 | 4.00 |
| F | 1 | 1.729 | 30.184 | 49.168 | 83.231 | 177 | 20.10 | 5.49 |
| F | 1 | 1.806 | 30.308 | 49.515 | 83.491 | 186 | 20.77 | 5.74 |
| F | 1 | 1.813 | 30.774 | 49.860 | 83.677 | 192 | 21.43 | 5.92 |
| F | 1 | 1.791 | 32.023 | 50.659 | 84.178 | 208 | 22.98 | 6.40 |
| F | 1 | 1.931 | 26.532 | 47.646 | 82.391 | 151 | 17.15 | 4.68 |
| F | 1 | 2.046 | 26.473 | 46.175 | 81.463 | 120 | 14.31 | 3.78 |
| F | 1 | 1.925 | 27.705 | 46.893 | 81.865 | 133 | 15.70 | 4.17 |
| F | 1 | 1.841 | 28.243 | 47.298 | 82.089 | 140 | 16.48 | 4.38 |
| F | 1 | 2.007 | 27.082 | 46.613 | 81.716 | 128 | 15.16 | 4.02 |
| F | 1 | 1.839 | 29.174 | 48.602 | 82.913 | 167 | 19.00 | 5.18 |
| F | 1 | 1.678 | 31.712 | 51.044 | 84.466 | 218 | 23.72 | 6.68 |
| F | 1 | 1.910 | 28.916 | 47.307 | 82.066 | 139 | 16.50 | 4.36 |
| F | 1 | 2.022 | 25.162 | 45.885 | 81.325 | 116 | 13.75 | 3.65 |
| F | 1 | 1.941 | 30.109 | 47.779 | 82.329 | 147 | 17.41 | 4.62 |
| F | 1 | 1.953 | 26.874 | 47.220 | 82.113 | 141 | 16.33 | 4.41 |
| F | 1 | 1.895 | 28.318 | 47.404 | 82.169 | 143 | 16.68 | 4.46 |
| F | 1 | 1.770 | 28.667 | 48.232 | 82.667 | 159 | 18.29 | 4.94 |
| F | 1 | 1.832 | 28.391 | 48.492 | 82.882 | 166 | 18.79 | 5.15 |
| F | 1 | 1.808 | 31.209 | 50.063 | 83.797 | 196 | 21.83 | 6.04 |
| F | 1 | 1.932 | 27.578 | 47.045 | 81.970 | 136 | 15.99 | 4.27 |
| F | 1 | 1.682 | 31.624 | 50.968 | 84.407 | 216 | 23.58 | 6.63 |
| Ge | 1 | 1.744 | 29.044 | 48.358 | 82.739 | 615 | 5.03 | 1.36 |
| Ge | 1 | 1.711 | 29.482 | 48.429 | 82.778 | 620 | 5.07 | 1.37 |
| Ge | 1 | 1.678 | 28.331 | 48.961 | 83.219 | 681 | 5.35 | 1.49 |
| Ru | 1 | 1.806 | 25.999 | 47.121 | 82.079 | 748 | 3.16 | 0.86 |
| Ru | 1 | 1.791 | 27.230 | 48.371 | 82.847 | 881 | 3.64 | 1.00 |
| Ru | 1 | 1.808 | 27.526 | 48.607 | 82.959 | 898 | 3.72 | 1.02 |
| Hg | 1 | 2.220 | 7.765 | 39.519 | 77.932 | 120 | 0.14 | 0.04 |
| Hg | 1 | 2.268 | 8.570 | 39.637 | 77.991 | 139 | 0.16 | 0.04 |
| Pb | 1 | 1.991 | 13.304 | 41.583 | 79.035 | 496 | 0.52 | 0.14 |
| Pb | 1 | 2.383 | 7.201 | 39.356 | 77.849 | 97 | 0.11 | 0.03 |
| Pb | 1 | 1.931 | 12.756 | 41.432 | 78.973 | 477 | 0.49 | 0.13 |
| Pb | 1 | 1.992 | 13.332 | 41.628 | 79.062 | 505 | 0.53 | 0.14 |

### Limits

As a test, six supercells were drawn from the harmonic phonons' own distribution of displacements, with zero-point motion. This is the rms force that the harmonic constants miss in them, as a share of the whole, at the first of 100, 300 and 600 K where it passes 40%. A large share need not shift an element's mean frequency much.

| T (K) | All atoms of S97 | F | Ge | Ru | Hg | Pb |
| --- | --- | --- | --- | --- | --- | --- |
| 300 | 39% | 43% | 34% | 28% | 51% | 38% |
| 600 | 53% | 57% | 45% | 42% | 67% | 45% |

The motion is harmonic, so the peaks are symmetric. These values have no error bar of their own. For these phonons DFT's structure of S97 was relaxed afresh in the learned potential, which changed it by 3.2% in volume and up to 0.61 Å in an atom's place. The phonons are those of the result, which can differ from the search's structure too. With the force constants interpolated between the supercell's own wave vectors, S97 has imaginary modes down to 0.19i THz, which are left out of any sum that meets them. At q = (0, 1/5, 0) in the conventional cell's reciprocal axes, interpolation gives 0.19i THz, and a supercell that holds that wave vector gives 0.30 THz. So that mode is an artefact of the interpolation. The potential has no spins, so magnetic order, its heat capacity and its coupling to the lattice are left out. In S97 53% of the rms force at 600 K isn't harmonic, so its values at that temperature and above are rough. For Hg in S97 51% of the rms force isn't harmonic at 300 K, so that element's motion is rough from there. No separate long-range electric term is added to the phonons, so the splitting of longitudinal from transverse optical modes is missing at Γ and rough near it. Neutrons are strongly absorbed by natural Hg, and that absorption is left out.
